# Simulated properties of TiMn2Se4O2, polymorph S2

The nominal charges in TiMn2Se4O2 are Ti +4, Mn +4, Se -2 and O -2. A structure search gave the polymorphs and their orderings their names. “The learned potential” is the interatomic potential of that search. Our DFT code, like VASP, is a plane-wave DFT code. r²SCAN+EpsX is a hybrid whose share of exact exchange is set by the crystal's calculated ε∞. These logs supplement a report on the compound, whose other calculations supply the inputs that aren't derived here.

S2, an ordered state, as relaxed in r²SCAN+rVV10 with no U, in fractional coordinates:
P21; a 6.970, b 5.171, c 9.162, α 90.0, β 101.1, γ 90.0
Ti 2a 0.402 0.527 0.591
Mn 2a 0.877 0.539 0.544
Mn 2a 0.241 0.523 0.992
Se 2a 0.561 0.330 0.170
Se 2a 0.933 0.735 0.824
Se 2a 0.780 0.694 0.229
Se 2a 0.711 0.376 0.800
O 2a 0.840 0.160 0.474
O 2a 0.590 0.707 0.511
Ti has 5 Se/O at 1.81–2.71 Å; Mn has 6 Se/O at 2.07–2.94 Å; Se–Se contacts of 2.40–2.42 Å.
By those neighbours, the Ti polyhedra share corners with one another and form chains; the Mn polyhedra share corners with one another and form a three-dimensional network. All the bonds between cations and anions together form a three-dimensional network.

A calculation below may use another cell or other axes, or relax the structure again.

## Magnetism of TiMn2Se4O2, polymorph S2

These runs look for the magnetic ground state. They fix a Hubbard U, try several fillings of the open shells, and go on to compare spin orders where there are any to compare.

Starting structure, polymorph S2, as r²SCAN+rVV10 relaxed it
atoms  volume (Å³ an atom)
18     18.001

Our DFT code, linear response in r²SCAN+U, polymorph S2, in a first state, with U in = Mn 4.0 eV, cell repeated 2×1×1
Crystal: 36 atoms, lattice volume = 648.049 Å³
Mn (atom 6 and its equivalents): n₀ = 5.1933, χ₀ = -0.0575 eV⁻¹, χ = -0.0475 eV⁻¹, U = 3.629 eV
Mn (atom 7 and its equivalents): n₀ = 5.2363, χ₀ = -0.0761 eV⁻¹, χ = -0.0602 eV⁻¹, U = 3.477 eV

Our DFT code, linear response in r²SCAN+U, polymorph S2, in the lowest state of the search below, with U in = Mn 3.55 eV, cell repeated 2×1×1
Crystal: 36 atoms, lattice volume = 648.049 Å³
Mn (atom 6 and its equivalents): n₀ = 5.2010, χ₀ = -0.0616 eV⁻¹, χ = -0.0501 eV⁻¹, U = 3.704 eV
Mn (atom 7 and its equivalents): n₀ = 5.2470, χ₀ = -0.0817 eV⁻¹, χ = -0.0634 eV⁻¹, U = 3.536 eV

U by element, polymorph S2. The U used comes from the state before the last search, as the mean over that element's sites, and the last column is how far it moves when recalculated in that search's lowest state
element  U used (eV)  from             change (eV)
Mn       3.55         linear response  0.07

Occupation-matrix control in r²SCAN+U, polymorph S2, Mn with 3 electrons: 12 of 12 starts converged, and the lowest 12 end within 1 meV an ion of each other
above lowest (eV an ion)  gap (eV)  moments (μB)
0.0000                    0.70      Mn |m| 4.13 to 4.49

Our DFT code, U-ramping in r²SCAN+U, polymorph S2 (some columns)
ramp step   1: up U = 0.0000 eV  F+E_penalty+E_count = -66738.08999128 eV  (n_scf = 31, accepted)
ramp step   2: up U = 0.2500 eV  F+E_penalty+E_count = -66737.89441746 eV  (n_scf = 12, accepted)
ramp step   3: up U = 0.5000 eV  F+E_penalty+E_count = -66737.70416478 eV  (n_scf = 12, accepted)
ramp step   4: up U = 1.0000 eV  F+E_penalty+E_count = -66737.33875905 eV  (n_scf = 13, accepted)
ramp step   5: up U = 1.5000 eV  F+E_penalty+E_count = -66736.99220196 eV  (n_scf = 12, accepted)
ramp step   6: up U = 2.2500 eV  F+E_penalty+E_count = -66736.50477862 eV  (n_scf = 13, accepted)
ramp step   7: up U = 3.0000 eV  F+E_penalty+E_count = -66736.05282229 eV  (n_scf = 13, accepted)
ramp step   8: up U = 3.5500 eV  F+E_penalty+E_count = -66735.74199348 eV  (n_scf = 12, accepted)

The routes to the ground state at that U, polymorph S2. Each is named for its start, which the run is free to leave. The fillings tried have the nominal charge's count of electrons, or one within an electron of it. Where none of them beat the state that the search began with, an element's lowest filling is that state's
route                          E (eV)        gap (eV)  moments (μB)
lowest of all                  -66735.82263  1.003     Mn -4.12,-4.46,+4.46,+4.12
each element's lowest filling  -66735.74199  0.7       Mn +4.13,+4.49,+4.49,+4.13
Our code's search              -66735.82263  1.003     Mn -4.12,-4.46,+4.46,+4.12
U-ramping                      -66735.74199  0.699     Mn +4.13,+4.49,+4.49,+4.13

The state that goes on, after relaxation of the cell and atoms in r²SCAN+U+D4, polymorph S2
state      atoms  volume (Å³ an atom)  space group  E (eV)        gap (eV)  moments (μB)
filling 1  18     18.551               P2_1         -66738.09738  0.859     Mn +4.20,+4.54,+4.54,+4.20

The primitive cell to which the supercells and wavevectors below refer, and its spins, polymorph S2
a =  -0.0000  -5.2230   0.0000  (Å; length 5.223)
b =  -7.0698  -0.0000   0.0226  (Å; length 7.070)
c =   1.7901   0.0000  -9.0484  (Å; length 9.224)
element  fractional position   moment (μB)
Mn       0.9587 0.1246 0.4610  +4.20
Mn       0.9784 0.7601 0.0076  +4.54
Mn       0.4784 0.2392 0.9930  +4.54
Mn       0.4587 0.8747 0.5396  +4.20

Collinear spin orders in r²SCAN+U, polymorph S2: the lowest 14 of 34, each against parallel spins in its own supercell (rows of the matrix on the primitive cell)
supercell    spins         above parallel (meV a primitive cell)  gap (eV)
100/010/001  uudd          -63.591                                1.10
100/011/002  uuuudddd      -60.863                                1.03
100/020/001  udduduud      -56.969                                1.07
100/010/001  udud          -54.568                                1.10
300/010/001  uuduuddddduu  -49.875                                0.97
300/010/001  uuuddudddduu  -49.522                                0.96
101/010/002  ududdudu      -48.433                                1.09
110/020/001  uuuudddd      -48.113                                1.14
100/010/002  ududdudu      -47.807                                0.99
101/011/002  uuuudddd      -47.790                                1.15
101/010/002  uududdud      -47.102                                1.06
300/010/001  uuduududduuu  -46.271                                0.95
100/020/001  uudddduu      -46.122                                1.06
300/010/001  uuudduduuduu  -45.933                                0.93

The order that is called the lowest from here on, polymorph S2
uudd in 100/010/001

Heisenberg fit, E = −Σ J s·s′ over pairs of unit spins within 7.0 Å, polymorph S2: 34 orders, rms energy 43.697 meV, rms miss of an order that is left out 2.290 meV
pair   distance (Å)  pairs a cell  J (meV)  error (meV)
Mn–Mn  3.31–3.31     2             -4.899   0.189
Mn–Mn  4.30–4.30     2             -2.647   0.189
Mn–Mn  4.46–4.46     2             -2.514   0.190
Mn–Mn  4.49–4.49     2             -2.982   0.187
Mn–Mn  5.19–5.19     2             -1.569   0.207
Mn–Mn  5.22–5.22     4             -0.529   0.081
Mn–Mn  5.29–5.30     2             -2.438   0.206
Mn–Mn  5.43–5.43     2             -1.179   0.205
Mn–Mn  5.53–5.53     2             -0.374   0.205
Mn–Mn  5.83–5.83     2             -0.131   0.182
Mn–Mn  6.06–6.06     2             -0.217   0.168
Mn–Mn  6.10–6.10     2             -0.114   0.167
Mn–Mn  6.72–6.72     2             -0.395   0.153
Mn–Mn  6.79–6.79     2             -0.051   0.188
Mn–Mn  6.95–6.95     2             -0.102   0.179

Our DFT code, HSE06, polymorph S2, the lowest order, run in supercell 100/011/002
Crystal: 36 atoms, lattice volume = 667.822 Å³
Magnetization: 0.0000 μB (236.0000 up, 236.0000 down)
Absolute magnetization: 38.7183 μB (∫|ρ↑−ρ↓|, with the PAW one-centre terms)
E sigma→0 (E₀):  -133275.344946 eV

Our DFT code, HSE06, polymorph S2, a rival (uuuudddd in 100/011/002), run in supercell 100/011/002
Crystal: 36 atoms, lattice volume = 667.822 Å³
Magnetization: 0.0000 μB (236.0000 up, 236.0000 down)
Absolute magnetization: 38.8780 μB (∫|ρ↑−ρ↓|, with the PAW one-centre terms)
E sigma→0 (E₀):  -133275.311773 eV

That rival above the lowest order, polymorph S2. It is the closest among the orders that fit one supercell with the lowest, kept their moments before the hybrid and differ from it in the fitted pairs' alignments. The hybrid's difference is rounded to a hundredth of a meV
functional  meV a primitive cell
r²SCAN+U    2.728
HSE06       16.590

Classical Monte Carlo on the fitted couplings, without anisotropy, polymorph S2. The order parameter m is the root of the spins' share in their strongest wavevector, and the other columns are the largest cell's. χ is from the net moment's mean square with nothing subtracted, so in a cell with a net moment it grows with the cell
T (K)  m, 384 spins  m, 1152 spins  m, 3840 spins  C (k_B a spin)  χ (μB/T a spin)  net moment / saturation  wavevector
7.8    0.866         0.859          0.855          0.96            0.0253           0.003                    0 0 0
10     0.826         0.818          0.810          1.15            0.0252           0.004                    0 0 0
12.8   0.774         0.761          0.754          1.24            0.0295           0.004                    0 0 0
17     0.687         0.665          0.656          1.37            0.0281           0.005                    0 0 0
21     0.572         0.529          0.522          1.42            0.0289           0.006                    0 0 0
27.9   0.283         0.197          0.125          1.07            0.0307           0.007                    0 0 0.125
37     0.223         0.141          0.085          0.60            0.0325           0.008                    0 0 0.125
49.1   0.204         0.128          0.074          0.31            0.0326           0.009                    0 0.1 0.125
60.7   0.198         0.122          0.070          0.25            0.0287           0.010                    0.083 0 0.25

Peaks in that Monte Carlo, polymorph S2
spins  peak of m's variance (K)  maximum of smoothed C (K)  its height (k_B a spin)
384    24.48                     24.2                       1.66
1152   24.59                     22.6                       1.69
3840   24.52                     24.2                       1.67
peak of m's variance for 8 sets of couplings drawn from the fit's errors, each cooled through half as many temperatures, 384 spins (K): 25.21, 22.64, 14.43, 4.02, 25.29, 21.45, 24.57, 25.27
their standard deviation (K): 7.54
m at the lowest temperature (1.65 K), from the smallest cell to the largest: 0.972, 0.970, 0.968
the largest cell's strongest wavevector at the 43 temperatures below the peak: 0 0 0 at 43
its highest m there: 0.968

The lowest order after its own relaxation in r²SCAN+U+D4, polymorph S2
state         atoms  volume (Å³ an atom)  space group  E (eV)        gap (eV)  moments (μB)
lowest order  18     18.493               P2_1         -66738.16037  1.139     Mn +4.18,+4.51,-4.51,-4.18



Our DFT code, the lowest of the runs with spin–orbit coupling, polymorph S2. Fully relativistic potentials give this energy a zero of its own
Magnetization: |M| = 0.0031 μB,  M = (-0.0021, +0.0000, -0.0022) μB
E sigma→0 (E₀):  -66703.545752 eV
--- Hubbard shell moments (per corrected site; Tr N in electrons; μ in μ_B) ---
  shell 0 (Mn): Tr N=5.2003  μ_S=(-0.0024, -4.7315, -0.0009)  μ_L=(-0.0002, -0.0028, +0.0003)  μ=(-0.0025, -4.7342, -0.0006)
  shell 1 (Mn): Tr N=5.2440  μ_S=(-0.0022, -4.7008, -0.0007)  μ_L=(+0.0003, -0.0080, +0.0011)  μ=(-0.0019, -4.7088, +0.0004)
  shell 2 (Mn): Tr N=5.2440  μ_S=(+0.0025, +4.7008, +0.0012)  μ_L=(+0.0003, +0.0080, +0.0011)  μ=(+0.0028, +4.7088, +0.0022)
  shell 3 (Mn): Tr N=5.2003  μ_S=(+0.0023, +4.7315, +0.0010)  μ_L=(-0.0002, +0.0028, +0.0003)  μ=(+0.0022, +4.7343, +0.0013)

Our DFT code, high-frequency dielectric tensor by linear response in HSE06, polymorph S2, and the hybrid's share of exact exchange
  8.017    0.000    0.047
  0.000    8.766    0.000
  0.047    0.000    6.495
3 / trace = 3 / 23.278 = 0.129
Our DFT code warned that the k-mesh looks too coarse for this response.

### Limits

An order is the lowest only among the collinear ones that were tried, and on the one state of the open shells that they started from. Any temperature is for classical spins with fitted couplings. For an open f shell that isn't half filled, those leave out the shell's large anisotropy, and the temperature is no prediction.

## Thermal expansion and heat capacity of polymorph S2

The phonons here are calculated in the learned interatomic potential that was used for the structure search.

A harmonic crystal doesn't expand. A real one does because its frequencies change with strain, so that straining it can lower the phonons' free energy at the cost of some elastic energy. Two routes are taken. The first expands to first order about the static structure, which gives every direction. The second finds the least of the free energy over several volumes, which also gives the bulk modulus against temperature, but it keeps the static shape of the cell at each volume. Neither includes the change of frequency that the phonons' own amplitudes bring.

Polymorph S2's values are those of ordering S2 (P2_1, 18 atoms) alone. It stands for 100% of the weight at 300 K, which is its own and that of any other orderings that weren't calculated and are assigned to it. It is periodic, so disorder among the sites isn't included.

### Polymorph S2

The ordering (P2_1, 18 atoms) was taken from DFT and relaxed again in the learned potential, since phonons need a structure at rest in the forces that are used. Its volume went from 18.001 to 18.011 Å³ per atom, a change of 0.1%, and the furthest that an atom moved within the cell was 0.030 Å. The conventional cell is then a = 6.981, b = 5.170 and c = 9.149 Å, with α = 90.0°, β = 101.0° and γ = 90.0°.

The force constants come from moving each of the 18 atoms of the primitive cell by ±0.02 Å along three axes, in a supercell of 2286 atoms whose shortest repeat is 36.9 Å. On a mesh of 12×10×8 wave vectors, which avoids Γ, the frequencies reach 22.17 THz and average 6.60 THz. The lowest is 0.29 THz, so none is imaginary.

The mesh's modes are spread as follows, per atom of the crystal. Each mode is divided among the elements by their shares of its kinetic energy.

| Frequency (THz) | All | O | Ti | Mn | Se |
| --- | --- | --- | --- | --- | --- |
| 0.00 to 0.74 | 0.0041 | 0.0002 | 0.0004 | 0.0009 | 0.0025 |
| 0.74 to 1.48 | 0.0457 | 0.0021 | 0.0030 | 0.0110 | 0.0296 |
| 1.48 to 2.22 | 0.2653 | 0.0057 | 0.0073 | 0.0679 | 0.1844 |
| 2.22 to 2.96 | 0.3199 | 0.0090 | 0.0116 | 0.0879 | 0.2114 |
| 2.96 to 3.70 | 0.3233 | 0.0113 | 0.0148 | 0.0841 | 0.2130 |
| 3.70 to 4.43 | 0.2647 | 0.0118 | 0.0207 | 0.0895 | 0.1426 |
| 4.43 to 5.17 | 0.2769 | 0.0099 | 0.0154 | 0.1114 | 0.1402 |
| 5.17 to 5.91 | 0.1632 | 0.0071 | 0.0152 | 0.0685 | 0.0724 |
| 5.91 to 6.65 | 0.2211 | 0.0147 | 0.0351 | 0.0844 | 0.0868 |
| 6.65 to 7.39 | 0.0940 | 0.0445 | 0.0205 | 0.0097 | 0.0192 |
| 7.39 to 8.13 | 0.2461 | 0.0947 | 0.0189 | 0.0146 | 0.1178 |
| 8.13 to 8.87 | 0.1889 | 0.0360 | 0.0301 | 0.0144 | 0.1083 |
| 8.87 to 9.61 | 0.0333 | 0.0119 | 0.0163 | 0.0042 | 0.0009 |
| 9.61 to 10.35 | 0.1024 | 0.0559 | 0.0369 | 0.0074 | 0.0021 |
| 10.35 to 11.09 | 0.0156 | 0.0119 | 0.0025 | 0.0011 | 0.0002 |
| 11.09 to 11.82 | 0.1023 | 0.0855 | 0.0077 | 0.0084 | 0.0007 |
| 12.56 to 13.30 | 0.0248 | 0.0162 | 0.0083 | 0.0002 | 0.0001 |
| 13.30 to 14.04 | 0.0306 | 0.0195 | 0.0107 | 0.0002 | 0.0001 |
| 14.04 to 14.78 | 0.0558 | 0.0349 | 0.0205 | 0.0002 | 0.0002 |
| 14.78 to 15.52 | 0.0061 | 0.0055 | 0.0006 | 0.0000 | 0.0000 |
| 15.52 to 16.26 | 0.0171 | 0.0150 | 0.0020 | 0.0000 | 0.0001 |
| 16.26 to 17.00 | 0.0128 | 0.0110 | 0.0018 | 0.0001 | 0.0001 |
| 17.00 to 17.74 | 0.0194 | 0.0162 | 0.0030 | 0.0001 | 0.0001 |
| 17.74 to 18.48 | 0.0269 | 0.0209 | 0.0057 | 0.0001 | 0.0001 |
| 18.48 to 19.21 | 0.0171 | 0.0132 | 0.0038 | 0.0001 | 0.0001 |
| 19.21 to 19.95 | 0.0110 | 0.0084 | 0.0025 | 0.0000 | 0.0000 |
| 19.95 to 20.69 | 0.0483 | 0.0385 | 0.0096 | 0.0001 | 0.0001 |
| 20.69 to 21.43 | 0.0520 | 0.0444 | 0.0074 | 0.0001 | 0.0001 |
| 21.43 to 22.17 | 0.0115 | 0.0104 | 0.0010 | 0.0000 | 0.0000 |

#### Heat capacity and entropy

With x = hν/kT, a mode adds k·x²eˣ/(eˣ − 1)² to the heat capacity, k[x/(eˣ − 1) − ln(1 − e⁻ˣ)] to the entropy, and hν/2 + kT ln(1 − e⁻ˣ) to the free energy. These are averaged over the mesh, and given per atom. The mean square frequency is 65.47 THz², which corresponds to a Debye temperature of (h/k)·√(5⟨ν²⟩/3) = 501 K.

| T (K) | Free energy (meV) | Energy (meV) | Entropy (k) | Cv (k) | Cv (J/(g K)) |
| --- | --- | --- | --- | --- | --- |
| 0 | 40.94 | 40.94 | 0.0000 | 0.0000 | 0.0000 |
| 30 | 40.86 | 41.19 | 0.1264 | 0.3339 | 0.0494 |
| 40 | 40.70 | 41.57 | 0.2544 | 0.5677 | 0.0840 |
| 50 | 40.41 | 42.16 | 0.4057 | 0.7952 | 0.1177 |
| 75 | 39.09 | 44.42 | 0.8249 | 1.2843 | 0.1901 |
| 100 | 36.86 | 47.61 | 1.2472 | 1.6510 | 0.2443 |
| 125 | 33.74 | 51.47 | 1.6461 | 1.9203 | 0.2842 |
| 150 | 29.79 | 55.83 | 2.0148 | 2.1205 | 0.3138 |
| 200 | 19.67 | 65.60 | 2.6651 | 2.3904 | 0.3538 |
| 250 | 6.96 | 76.28 | 3.2178 | 2.5576 | 0.3785 |
| 300 | −7.95 | 87.56 | 3.6945 | 2.6672 | 0.3947 |
| 350 | −24.79 | 99.22 | 4.1116 | 2.7420 | 0.4058 |
| 400 | −43.32 | 111.15 | 4.4814 | 2.7950 | 0.4136 |
| 450 | −63.35 | 123.28 | 4.8129 | 2.8336 | 0.4194 |
| 500 | −84.75 | 135.56 | 5.1130 | 2.8625 | 0.4236 |
| 600 | −131.13 | 160.41 | 5.6387 | 2.9019 | 0.4295 |
| 700 | −181.71 | 185.53 | 6.0880 | 2.9267 | 0.4331 |
| 800 | −235.90 | 210.83 | 6.4800 | 2.9433 | 0.4356 |
| 900 | −293.26 | 236.24 | 6.8274 | 2.9548 | 0.4373 |
| 1000 | −353.46 | 261.74 | 7.1391 | 2.9632 | 0.4385 |

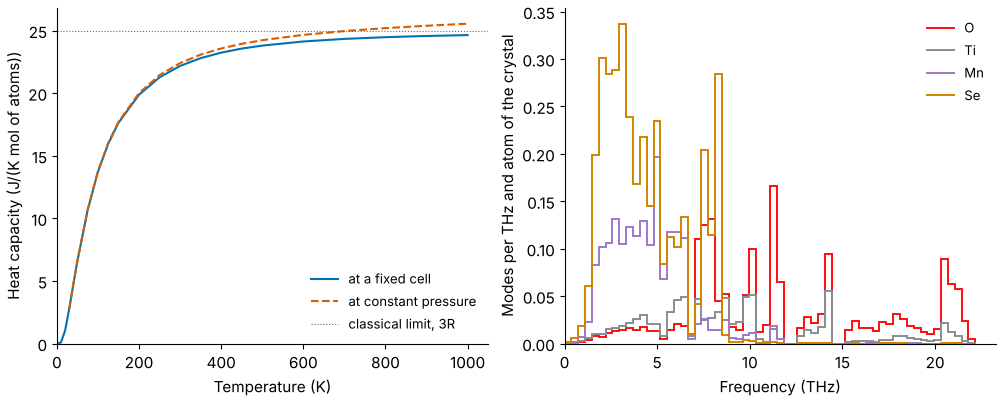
The lattice's heat capacity in S2 (left), and the density of the phonons from which it comes, divided among the elements by their shares of each mode's kinetic energy (right).

#### Stiffness

The cell was strained by ±0.6% in each of the six Voigt directions, with shears as engineering strains, and its atoms were relaxed each time. x, y and z are the Cartesian axes in which the conventional cell's unit vectors are a = (1.000, 0.000, 0.000), b = (0.000, 1.000, 0.000), c = (−0.190, 0.000, 0.982). Stresses are in GPa, and positive in tension.

| Strain | xx | yy | zz | yz | xz | xy | Energy (meV/atom) | Largest shift (Å) |
| --- | --- | --- | --- | --- | --- | --- | --- | --- |
| +xx | 0.796 | 0.329 | 0.309 | 0.000 | 0.063 | 0.000 | 0.271 | 0.010 |
| −xx | −0.825 | −0.341 | −0.320 | 0.000 | −0.064 | 0.000 | 0.276 | 0.011 |
| +yy | 0.329 | 0.775 | 0.318 | 0.000 | −0.013 | 0.000 | 0.263 | 0.009 |
| −yy | −0.341 | −0.795 | −0.329 | 0.000 | 0.017 | 0.000 | 0.267 | 0.009 |
| +zz | 0.312 | 0.319 | 0.647 | 0.000 | 0.005 | 0.000 | 0.220 | 0.011 |
| −zz | −0.317 | −0.329 | −0.665 | 0.000 | −0.007 | 0.000 | 0.223 | 0.010 |
| +yz | 0.001 | −0.002 | −0.002 | 0.158 | 0.001 | 0.000 | 0.053 | 0.007 |
| −yz | 0.001 | −0.002 | −0.002 | −0.158 | 0.001 | 0.000 | 0.053 | 0.007 |
| +xz | 0.063 | −0.015 | 0.004 | 0.000 | 0.186 | 0.000 | 0.063 | 0.006 |
| −xz | −0.063 | 0.015 | −0.008 | 0.000 | −0.186 | 0.000 | 0.063 | 0.006 |
| +xy | 0.000 | −0.001 | 0.000 | 0.000 | 0.002 | 0.313 | 0.106 | 0.007 |
| −xy | 0.000 | −0.001 | 0.000 | 0.000 | 0.002 | −0.313 | 0.106 | 0.007 |

Each column of the stiffness is the difference between two such stresses over 0.012. So C₁₁ = (0.796 − (−0.825))/0.012 = 135.1 GPa. Making the matrix symmetric and giving it the relaxed structure's symmetry changes no entry by more than 0.1 GPa.

| C (GPa) | xx | yy | zz | yz | xz | xy |
| --- | --- | --- | --- | --- | --- | --- |
| xx | 135.1 | 55.8 | 52.4 | 0.0 | 10.5 | 0.0 |
| yy | 55.8 | 130.8 | 54.0 | 0.0 | −2.5 | 0.0 |
| zz | 52.4 | 54.0 | 109.4 | 0.0 | 1.0 | 0.0 |
| yz | 0.0 | 0.0 | 0.0 | 26.3 | 0.0 | 0.1 |
| xz | 10.5 | −2.5 | 1.0 | 0.0 | 31.0 | 0.0 |
| xy | 0.0 | 0.0 | 0.0 | 0.1 | 0.0 | 52.2 |

Its least eigenvalue is 26.3 GPa, so it resists every strain. Its inverse is the compliance S, and one over the sum of S's upper left nine entries is the static bulk modulus under even pressure, 76.7 GPa.

#### Grüneisen parameters

The force constants were calculated again in each of the twelve strained cells. A mode with eigenvector e and angular frequency ω then has γᵢ = −⟨e|∂D/∂εᵢ|e⟩/(2ω²) = −∂ln ω/∂εᵢ, where D is the dynamical matrix, and its volume parameter is the mean of γ along x, y and z. The optical modes at Γ are these. Each tensor is given the relaxed structure's symmetry, since a supercell can have less. Modes within 0.005 THz share their mean. No separate long-range electric term is added to the phonons, so the splitting of longitudinal from transverse optical modes is missing at Γ and rough near it.

| Mode | THz | Mostly | γ xx | γ yy | γ zz | γ volume |
| --- | --- | --- | --- | --- | --- | --- |
| 4 | 1.75 | Se 81% | 2.40 | 3.64 | 1.62 | 2.55 |
| 5 | 1.83 | Se 96% | 1.11 | 1.57 | 0.77 | 1.15 |
| 6 | 1.95 | Mn 42% | −0.84 | −0.40 | 1.58 | 0.11 |
| 7 | 2.10 | Se 75% | 1.84 | 1.47 | −0.66 | 0.88 |
| 8 | 2.15 | Mn 49% | 0.55 | 0.36 | 0.04 | 0.32 |
| 9 | 2.55 | Se 63% | 1.13 | 1.02 | 2.05 | 1.40 |
| 10 | 2.56 | Se 51% | 2.79 | 1.20 | 1.89 | 1.96 |
| 11 | 2.77 | Se 87% | 1.65 | 1.87 | 0.72 | 1.41 |
| 12 | 2.81 | Se 59% | 0.21 | 1.13 | 1.15 | 0.83 |
| 13 | 3.00 | Se 71% | −0.34 | 0.44 | 3.48 | 1.19 |
| 14 | 3.19 | Se 73% | 1.91 | 1.55 | 0.57 | 1.34 |
| 15 | 3.24 | Se 78% | 1.31 | 1.26 | 0.01 | 0.86 |
| 16 | 3.40 | Se 57% | 0.58 | 0.41 | −0.11 | 0.29 |
| 17 | 3.65 | Mn 56% | 0.08 | 1.21 | 1.33 | 0.88 |
| 18 | 3.69 | Se 75% | 0.11 | 0.52 | 2.16 | 0.93 |
| 19 | 4.05 | Mn 55% | −0.22 | 1.69 | 2.11 | 1.20 |
| 20 | 4.19 | Se 70% | 1.08 | 0.93 | 1.20 | 1.07 |
| 21 | 4.37 | Se 53% | 1.44 | 1.47 | 1.71 | 1.54 |
| 22 | 4.45 | Se 56% | 0.51 | 1.28 | 1.34 | 1.04 |
| 23 | 4.50 | Se 77% | 1.16 | 1.31 | 2.59 | 1.69 |
| 24 | 4.78 | Se 54% | 0.96 | 1.16 | 1.66 | 1.26 |
| 25 | 4.93 | Se 60% | 1.25 | 1.68 | 1.85 | 1.59 |
| 26 | 5.00 | Mn 47% | 1.93 | 1.75 | 2.01 | 1.90 |
| 27 | 5.15 | Se 61% | 1.36 | 1.90 | 1.60 | 1.62 |
| 28 | 5.19 | Mn 53% | 0.87 | 1.50 | 1.46 | 1.28 |
| 29 | 5.41 | Mn 51% | 1.31 | 2.15 | 2.33 | 1.93 |
| 30 | 6.04 | Se 43% | 1.00 | 1.24 | 1.63 | 1.29 |
| 31 | 6.06 | Mn 63% | 2.01 | 0.47 | 1.19 | 1.22 |
| 32 | 6.27 | Se 53% | 0.57 | 1.98 | 1.88 | 1.48 |
| 33 | 6.34 | Mn 43% | 1.25 | 1.60 | 1.50 | 1.45 |
| 34 | 6.41 | Se 41% | 1.26 | 1.89 | 2.10 | 1.75 |
| 35 | 7.05 | O 68% | 0.03 | −0.82 | 0.29 | −0.17 |
| 36 | 7.44 | O 47% | 0.38 | 0.04 | 0.66 | 0.36 |
| 37 | 7.63 | Se 63% | 1.75 | 1.51 | 0.68 | 1.31 |
| 38 | 7.66 | Se 84% | 0.33 | 0.76 | 0.30 | 0.46 |
| 39 | 7.73 | O 64% | 1.06 | 0.88 | 0.42 | 0.79 |
| 40 | 8.01 | O 46% | 0.92 | 0.50 | 0.31 | 0.57 |
| 41 | 8.21 | Se 92% | 0.26 | 0.03 | 0.12 | 0.14 |
| 42 | 8.25 | Se 95% | 0.27 | 0.10 | 0.16 | 0.18 |
| 43 | 8.73 | O 41% | 2.16 | 1.03 | 0.67 | 1.29 |
| 44 | 9.46 | Ti 58% | 1.52 | 0.68 | 0.67 | 0.96 |
| 45 | 9.59 | Ti 45% | 2.18 | 1.82 | 0.27 | 1.42 |
| 46 | 10.26 | O 72% | −0.06 | 0.16 | −0.14 | −0.01 |
| 47 | 11.04 | O 82% | 2.55 | 1.68 | 0.75 | 1.66 |
| 48 | 11.59 | O 89% | 2.60 | 1.37 | 0.66 | 1.54 |
| 49 | 12.82 | O 64% | 1.13 | 1.90 | 0.78 | 1.27 |
| 50 | 14.20 | O 64% | 0.97 | 1.54 | 0.68 | 1.06 |
| 51 | 15.47 | O 89% | 1.11 | 1.12 | 1.69 | 1.31 |
| 52 | 18.05 | O 71% | 1.27 | 0.62 | 0.92 | 0.94 |
| 53 | 20.72 | O 78% | 1.18 | 0.44 | 0.55 | 0.72 |
| 54 | 21.40 | O 93% | 0.60 | 0.57 | 0.83 | 0.67 |

Over the whole mesh, with the branches numbered by frequency at each wave vector:

| Branch | Range (THz) | Mean γ | Its standard deviation | Heat capacity at 300 K (k) | Mostly |
| --- | --- | --- | --- | --- | --- |
| 1 | 0.29 to 1.73 | 1.66 | 0.65 | 0.996 | Se 65% |
| 2 | 0.32 to 1.82 | 1.62 | 0.75 | 0.995 | Se 64% |
| 3 | 0.60 to 2.01 | 1.58 | 0.57 | 0.993 | Se 70% |
| 4 | 1.49 to 2.06 | 1.38 | 0.48 | 0.992 | Se 70% |
| 5 | 1.73 to 2.39 | 1.35 | 0.54 | 0.991 | Se 75% |
| 6 | 1.96 to 2.44 | 0.91 | 0.45 | 0.990 | Se 74% |
| 7 | 2.09 to 2.55 | 0.72 | 0.31 | 0.988 | Se 69% |
| 8 | 2.16 to 2.64 | 0.60 | 0.32 | 0.987 | Se 63% |
| 9 | 2.32 to 2.83 | 0.67 | 0.38 | 0.986 | Se 61% |
| 10 | 2.46 to 2.87 | 0.86 | 0.35 | 0.984 | Se 64% |
| 11 | 2.62 to 3.01 | 0.86 | 0.22 | 0.983 | Se 68% |
| 12 | 2.76 to 3.10 | 0.91 | 0.22 | 0.982 | Se 69% |
| 13 | 2.85 to 3.19 | 0.91 | 0.20 | 0.980 | Se 71% |
| 14 | 2.99 to 3.38 | 0.85 | 0.18 | 0.978 | Se 73% |
| 15 | 3.20 to 3.47 | 0.87 | 0.18 | 0.977 | Se 68% |
| 16 | 3.31 to 3.60 | 0.87 | 0.19 | 0.975 | Se 58% |
| 17 | 3.46 to 3.77 | 0.92 | 0.16 | 0.973 | Se 58% |
| 18 | 3.53 to 3.90 | 0.97 | 0.18 | 0.971 | Se 57% |
| 19 | 3.66 to 4.13 | 1.13 | 0.19 | 0.968 | Se 50% |
| 20 | 3.78 to 4.26 | 1.29 | 0.18 | 0.965 | Se 51% |
| 21 | 3.99 to 4.35 | 1.38 | 0.21 | 0.963 | Se 57% |
| 22 | 4.16 to 4.60 | 1.37 | 0.21 | 0.961 | Se 55% |
| 23 | 4.37 to 4.78 | 1.44 | 0.26 | 0.957 | Se 54% |
| 24 | 4.45 to 4.96 | 1.55 | 0.22 | 0.954 | Se 48% |
| 25 | 4.77 to 5.07 | 1.70 | 0.19 | 0.950 | Se 48% |
| 26 | 4.89 to 5.14 | 1.85 | 0.15 | 0.948 | Se 51% |
| 27 | 5.03 to 5.26 | 1.75 | 0.18 | 0.946 | Se 49% |
| 28 | 5.10 to 5.37 | 1.59 | 0.13 | 0.944 | Se 55% |
| 29 | 5.43 to 5.78 | 1.65 | 0.12 | 0.935 | Mn 44% |
| 30 | 5.60 to 6.07 | 1.52 | 0.15 | 0.931 | Mn 41% |
| 31 | 5.87 to 6.28 | 1.39 | 0.14 | 0.925 | Mn 39% |
| 32 | 6.11 to 6.34 | 1.51 | 0.13 | 0.921 | Mn 44% |
| 33 | 6.23 to 6.66 | 1.51 | 0.10 | 0.917 | Se 42% |
| 34 | 6.36 to 6.79 | 1.52 | 0.08 | 0.914 | Se 43% |
| 35 | 6.89 to 7.24 | 0.61 | 0.39 | 0.899 | O 50% |
| 36 | 7.06 to 7.54 | 0.77 | 0.41 | 0.893 | O 48% |
| 37 | 7.50 to 7.65 | 0.46 | 0.19 | 0.886 | Se 63% |
| 38 | 7.52 to 7.72 | 0.51 | 0.32 | 0.884 | Se 57% |
| 39 | 7.72 to 7.93 | 0.36 | 0.27 | 0.879 | Se 46% |
| 40 | 7.91 to 8.07 | 0.20 | 0.13 | 0.874 | O 50% |
| 41 | 8.11 to 8.27 | 0.22 | 0.15 | 0.868 | Se 85% |
| 42 | 8.18 to 8.30 | 0.19 | 0.04 | 0.866 | Se 91% |
| 43 | 8.20 to 8.79 | 1.44 | 0.43 | 0.858 | O 36% |
| 44 | 8.23 to 9.43 | 1.19 | 0.41 | 0.845 | Ti 43% |
| 45 | 9.60 to 10.09 | 0.77 | 0.22 | 0.817 | O 47% |
| 46 | 10.00 to 10.61 | 0.29 | 0.16 | 0.805 | O 64% |
| 47 | 11.05 to 11.22 | 1.77 | 0.06 | 0.773 | O 82% |
| 48 | 11.23 to 11.80 | 1.69 | 0.09 | 0.761 | O 85% |
| 49 | 12.83 to 14.11 | 1.14 | 0.11 | 0.691 | O 65% |
| 50 | 14.00 to 14.31 | 1.03 | 0.06 | 0.662 | O 63% |
| 51 | 15.50 to 17.63 | 1.14 | 0.10 | 0.576 | O 86% |
| 52 | 17.80 to 19.97 | 0.89 | 0.07 | 0.501 | O 77% |
| 53 | 20.06 to 20.80 | 0.71 | 0.01 | 0.436 | O 80% |
| 54 | 20.67 to 22.17 | 0.68 | 0.02 | 0.415 | O 88% |

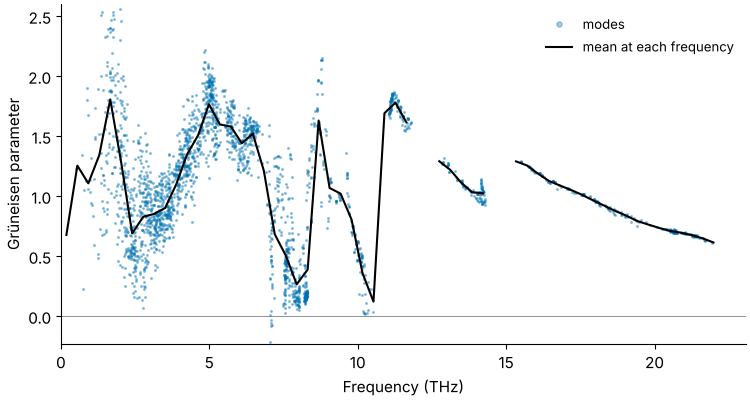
The volume Grüneisen parameters of 2,500 modes of S2 picked at random from the mesh, of which 12 lie outside the plot. A positive one softens as the crystal swells. Modes with a negative one hold 0.3% of the heat capacity at 300 K.

#### Expansion to first order

Warming at a fixed cell builds up a thermal pressure, positive in compression, whose slope with temperature is Σ c·γᵢ/V over the modes, where c is a mode's heat capacity. Letting the cell yield turns that into α = S·Σ c·γ/V. At 300 K, Cv = 2.6672 k per atom and V = 18.011 Å³ per atom, so Cv/V = 2.0445 MPa/K.

| Direction | γ, weighted by heat capacity | Thermal pressure's slope (MPa/K) | α (10⁻⁶/K) |
| --- | --- | --- | --- |
| xx | 1.105 | 2.259 | 9.70 |
| yy | 1.085 | 2.217 | 7.35 |
| zz | 1.116 | 2.281 | 12.69 |
| yz | 0.000 | 0.000 | 0.00 |
| xz | −0.136 | −0.279 | −12.11 |
| xy | 0.000 | 0.000 | 0.00 |

The first three add up to a volume coefficient of 29.7×10⁻⁶/K, and the shears are engineering strains. The tensor's principal values are 5.0, 7.3, 17.4×10⁻⁶/K. Zero-point motion alone swells the static cell by 0.48% in volume. The heat capacity at constant pressure adds T·V·α·C·α, which is 0.0276 k per atom at 300 K.

| T (K) | γ = αBV/Cv | α along a (10⁻⁶/K) | along b | along c | α volume | Volume over the static one (%) | Cp (J/(K mol of atoms)) |
| --- | --- | --- | --- | --- | --- | --- | --- |
| 30 | 1.247 | 1.80 | 0.45 | 2.93 | 4.16 | 0.483 | 2.777 |
| 40 | 1.213 | 2.65 | 0.96 | 4.71 | 6.88 | 0.489 | 4.722 |
| 50 | 1.204 | 3.35 | 1.56 | 6.38 | 9.57 | 0.497 | 6.617 |
| 75 | 1.190 | 4.74 | 3.01 | 9.54 | 15.27 | 0.528 | 10.695 |
| 100 | 1.172 | 5.86 | 4.16 | 11.41 | 19.33 | 0.572 | 13.762 |
| 125 | 1.157 | 6.77 | 5.02 | 12.52 | 22.19 | 0.624 | 16.022 |
| 150 | 1.145 | 7.51 | 5.66 | 13.21 | 24.27 | 0.682 | 17.709 |
| 200 | 1.131 | 8.57 | 6.52 | 14.05 | 27.00 | 0.811 | 20.002 |
| 250 | 1.122 | 9.25 | 7.03 | 14.53 | 28.66 | 0.951 | 21.444 |
| 300 | 1.116 | 9.70 | 7.35 | 14.84 | 29.74 | 1.097 | 22.406 |
| 350 | 1.112 | 10.02 | 7.55 | 15.05 | 30.46 | 1.247 | 23.079 |
| 400 | 1.109 | 10.24 | 7.70 | 15.20 | 30.97 | 1.401 | 23.569 |
| 450 | 1.107 | 10.40 | 7.80 | 15.31 | 31.34 | 1.557 | 23.940 |
| 500 | 1.105 | 10.53 | 7.87 | 15.40 | 31.62 | 1.714 | 24.230 |
| 600 | 1.103 | 10.69 | 7.97 | 15.51 | 31.99 | 2.032 | 24.656 |
| 700 | 1.102 | 10.80 | 8.03 | 15.58 | 32.22 | 2.354 | 24.959 |
| 800 | 1.101 | 10.87 | 8.07 | 15.63 | 32.38 | 2.677 | 25.193 |
| 900 | 1.100 | 10.92 | 8.10 | 15.67 | 32.49 | 3.001 | 25.384 |
| 1000 | 1.100 | 10.95 | 8.12 | 15.69 | 32.57 | 3.326 | 25.549 |

Under 30 K the mesh is too coarse for the few modes that count.

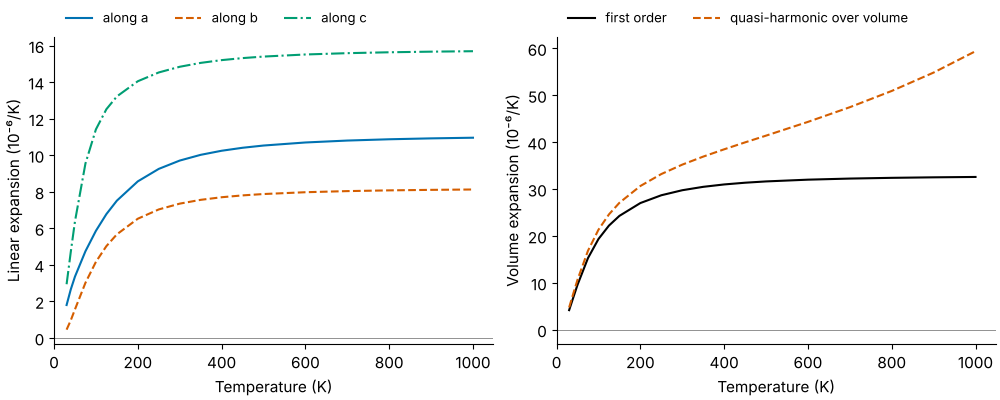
The coefficients of thermal expansion of S2, along the conventional cell's axes to first order (left) and of its volume (right). The quasi-harmonic curve ends where its least free energy leaves the volumes in the fit, or at 1,000 K.

#### The quasi-harmonic approximation over volume

At each of these volumes the cell's shape and the atoms were relaxed in the static potential, and the phonons were calculated again. Energies are in meV per atom, the static one being measured from the static minimum.

| Change (%) | Volume (Å³/atom) | Static energy | Static pressure (GPa) | Lowest mode (THz) | Mean (THz) | Phonons' free energy at 0 K | 300 K | 600 K | 900 K | In the fit |
| --- | --- | --- | --- | --- | --- | --- | --- | --- | --- | --- |
| −3.5 | 17.381 | 5.63 | 2.943 | 0.29 | 6.834 | 42.40 | −4.75 | −125.24 | −284.57 | yes |
| −2.0 | 17.651 | 1.79 | 1.629 | 0.29 | 6.736 | 41.79 | −6.05 | −127.61 | −288.06 | yes |
| −1.0 | 17.831 | 0.44 | 0.785 | 0.29 | 6.672 | 41.39 | −6.88 | −129.13 | −290.29 | yes |
| 0.0 | 18.011 | 0.00 | 0.000 | 0.29 | 6.600 | 40.94 | −7.95 | −131.13 | −293.26 | yes |
| 1.0 | 18.191 | 0.42 | −0.749 | 0.29 | 6.533 | 40.53 | −8.90 | −132.89 | −295.86 | yes |
| 2.0 | 18.371 | 1.67 | −1.459 | 0.29 | 6.466 | 40.11 | −9.91 | −134.78 | −298.65 | yes |
| 3.5 | 18.642 | 4.98 | −2.455 | 0.29 | 6.365 | 39.49 | −11.46 | −137.69 | −302.95 | yes |
| 5.0 | 18.912 | 9.90 | −3.370 | 0.28 | 6.266 | 38.87 | −13.10 | −140.77 | −307.53 | yes |
| 7.0 | 19.272 | 18.74 | −4.469 | 0.28 | 6.134 | 38.05 | −15.41 | −145.17 | −314.05 | yes |
| 9.5 | 19.722 | 33.01 | −5.648 | 0.26 | 5.977 | 37.08 | −18.58 | −151.24 | −323.09 | yes |

The static energy is fitted by a third-order Birch–Murnaghan curve, which gives the calculated pressures within 0.04 GPa, and the phonons' free energy by a parabola, which misses it at 300 K by at most 0.079 meV per atom. Their sum F is least at the equilibrium volume. There B = V·∂²F/∂V², α = (∂s/∂V)/B with s the entropy, and Cp = Cv + T·V·B·α².

| T (K) | Volume (Å³/atom) | B (GPa) | α volume (10⁻⁶/K) | The same to first order | Cp (J/(K mol of atoms)) |
| --- | --- | --- | --- | --- | --- |
| 0 | 18.0978 | 75.4 | 0.0 | 0.0 | 0.000 |
| 50 | 18.1013 | 75.1 | 10.6 | 9.6 | 6.667 |
| 75 | 18.1077 | 74.7 | 16.8 | 15.3 | 10.759 |
| 100 | 18.1159 | 74.3 | 21.3 | 19.3 | 13.830 |
| 125 | 18.1265 | 73.8 | 24.6 | 22.2 | 16.092 |
| 150 | 18.1382 | 73.2 | 27.1 | 24.3 | 17.782 |
| 200 | 18.1645 | 72.1 | 30.6 | 27.0 | 20.083 |
| 250 | 18.1938 | 71.0 | 33.2 | 28.7 | 21.535 |
| 300 | 18.2248 | 69.8 | 35.2 | 29.7 | 22.513 |
| 350 | 18.2576 | 68.6 | 36.9 | 30.5 | 23.206 |
| 400 | 18.2921 | 67.4 | 38.5 | 31.0 | 23.722 |
| 450 | 18.3284 | 66.1 | 39.9 | 31.3 | 24.125 |
| 500 | 18.3653 | 64.9 | 41.4 | 31.6 | 24.453 |
| 600 | 18.4443 | 62.3 | 44.3 | 32.0 | 24.977 |
| 700 | 18.5292 | 59.7 | 47.4 | 32.2 | 25.413 |
| 800 | 18.6205 | 56.9 | 50.9 | 32.4 | 25.823 |
| 900 | 18.7189 | 54.1 | 54.8 | 32.5 | 26.243 |
| 1000 | 18.8260 | 51.1 | 59.4 | 32.6 | 26.706 |

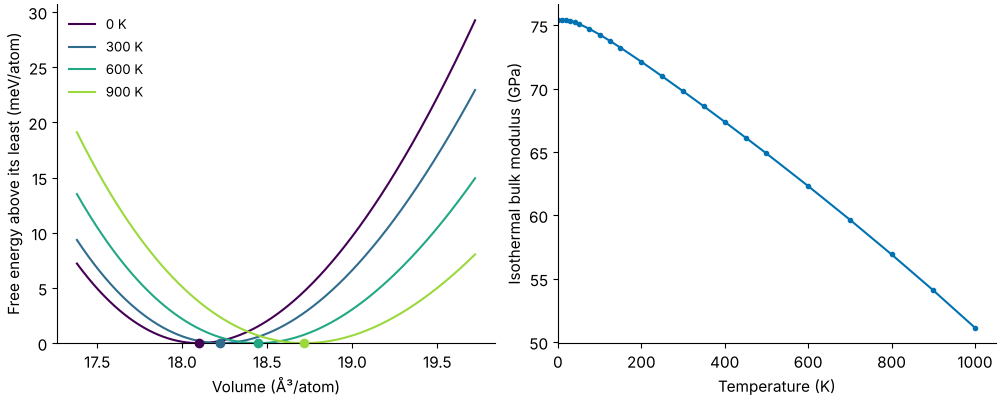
The fitted quasi-harmonic free energy of S2 against volume, each curve measured from its own lowest value, with a dot on each minimum that lies inside the range (left). The bulk modulus is the curvature at the minimum (right).

#### Error bars

The first-order calculation was repeated with a supercell of 936 atoms, a mesh of 10×8×6 and strains of ±1.0%. Its lowest mode is 0.35 THz. At 300 K the two runs give the following.

| Run | α along a (10⁻⁶/K) | along b | along c | α volume | γ = αBV/Cv | Static B (GPa) | Cp (J/(K mol of atoms)) | Entropy (J/(K mol of atoms)) |
| --- | --- | --- | --- | --- | --- | --- | --- | --- |
| Main | 9.70 | 7.35 | 14.84 | 29.74 | 1.12 | 76.72 | 22.41 | 30.72 |
| Repeated | 9.84 | 10.51 | 13.10 | 32.00 | 1.20 | 76.73 | 22.44 | 30.72 |

The fit over volume was repeated without an outer volume.

| Fit | B (GPa) | α volume (10⁻⁶/K) |
| --- | --- | --- |
| All volumes | 69.80 | 35.19 |
| Without the smallest | 70.05 | 35.05 |
| Without the largest | 70.05 | 35.04 |

| Value | Source | Arithmetic | Change |
| --- | --- | --- | --- |
| Volume expansion, first order (10⁻⁶/K) | supercell, mesh and strain | 32.00 − 29.74 | 2.26 |
| Volume expansion, first order (10⁻⁶/K) | the two theories | 35.19 − 29.74 | 5.45 |
| Volume expansion, quasi-harmonic over volume (10⁻⁶/K) | the two theories | 29.74 − 35.19 | −5.45 |
| Volume expansion, quasi-harmonic over volume (10⁻⁶/K) | the fit's range | 35.04 − 35.19 | −0.15 |
| Grüneisen parameter, αBV/Cv | supercell, mesh and strain | 1.20 − 1.12 | 0.08 |
| Grüneisen parameter, αBV/Cv | the two theories | 5.45 × 0.0375, which is BV/Cv in 10⁶ K | 0.20 |
| Cp (J/(K mol of atoms)) | supercell, mesh and strain | 22.44 − 22.41 | 0.03 |
| Cp (J/(K mol of atoms)) | the expansion's bar | 2 × 5.90/29.74 × 0.23, which is Cp − Cv | 0.09 |
| Vibrational entropy (J/(K mol of atoms)) | supercell, mesh and strain | 30.72 − 30.72 | 0.00 |
| Static bulk modulus (GPa) | supercell, mesh and strain | 76.73 − 76.72 | 0.01 |
| Bulk modulus, quasi-harmonic over volume (GPa) | the fit's range | 70.05 − 69.80 | 0.25 |

A value's bar is the root of the sum of the squares of its changes, and at least one in the last place that is printed.

### The polymorph's values

| At 300 K | Value | Error bar | The bar covers |
| --- | --- | --- | --- |
| Volume expansion, first order (10⁻⁶/K) | 29.7 | ±5.9 | supercell, mesh and strain; the two theories |
| Volume expansion, quasi-harmonic over volume (10⁻⁶/K) | 35.2 | ±5.5 | the two theories; the fit's range |
| Grüneisen parameter, αBV/Cv | 1.12 | ±0.22 | supercell, mesh and strain; the two theories |
| Cp (J/(K mol of atoms)) | 22.41 | ±0.09 | supercell, mesh and strain; the expansion's bar |
| Vibrational entropy (J/(K mol of atoms)) | 30.72 | ±0.01 | supercell, mesh and strain |
| Static bulk modulus (GPa) | 76.7 | ±0.1 | supercell, mesh and strain |
| Bulk modulus, quasi-harmonic over volume (GPa) | 69.8 | ±0.2 | the fit's range |
| Cp (J/(g K)) | 0.399 | ±0.002 | supercell, mesh and strain; the expansion's bar |
| Debye temperature of the hot limit, from the mean square frequency (K) | 501 | not calculated | nothing |

The linear expansion of S2 at 300 K, to first order and in 10⁻⁶/K, is:

| Run | Along a | Along b | Along c | Least principal value | Middle | Greatest |
| --- | --- | --- | --- | --- | --- | --- |
| Main | 9.7 | 7.3 | 14.8 | 5.0 | 7.3 | 17.4 |
| Repeated with other settings | 9.8 | 10.5 | 13.1 | 6.6 | 10.5 | 14.9 |

As a test, six supercells were drawn from the harmonic phonons' own distribution of displacements, with zero-point motion. This is the rms force that the harmonic constants miss in them, as a share of the whole, at the first of 100, 300 and 600 K where it passes 40%. The test's supercell is smaller than the phonons', and has harmonic constants of its own. A large share need not shift an element's mean frequency much.

| T (K) | All atoms of S2 | O | Ti | Mn | Se |
| --- | --- | --- | --- | --- | --- |
| 600 | 33% | 30% | 30% | 44% | 34% |

No bar covers anharmonicity beyond the quasi-harmonic level or the functional's error. The potential has no spins, so magnetic order, its heat capacity and its coupling to the lattice are left out. For Mn in S2 44% of the rms force isn't harmonic at 600 K, so that element's motion is rough from there. No separate long-range electric term is added to the phonons, so the splitting of longitudinal from transverse optical modes is missing at Γ and rough near it. Values above room temperature assume that the phase survives.

## Thermal conductivity of the lattice of polymorph S2

The phonons here are calculated in the learned interatomic potential that was used for the structure search.

Phonons carry heat in two ways. Each mode travels as a particle until it is scattered, which gives κ = Σ c·v·v·τ/V from its heat capacity c, group velocity v and lifetime τ. Where branches lie closer together than their widths, heat also passes between them like a wave. That second part, the coherence, comes from the terms of the Green–Kubo formula that join two different branches at one wave vector, each weighted by a Lorentzian of their difference in frequency with the sum of their widths. It is negligible in simple crystals, but its share grows with temperature, and it can dominate in large or soft cells. Both need the modes' widths, and so the cubic part of the energy.

Polymorph S2's values are those of ordering S2 (P2_1, 18 atoms) alone. It stands for 100% of the weight at 300 K, which is its own and that of any other orderings that weren't calculated and are assigned to it. It is periodic, so disorder among the sites isn't included.

### Polymorph S2

The structure (18 atoms in the primitive cell) is at rest in the potential, and its harmonic constants come from a supercell of 2286 atoms.

#### How anharmonic it is

Six supercells were drawn at each temperature from the harmonic phonons' own distribution of displacements, with zero-point motion and without modes under 0.3 THz. The measure is the rms of the force that the harmonic constants miss, over the rms of the whole force. The test's supercell is smaller than the phonons', and has harmonic constants of its own. Perturbation theory is taken here to be rough where that passes 0.4.

| T (K) | All atoms | O | Ti | Mn | Se |
| --- | --- | --- | --- | --- | --- |
| 100 | 0.183 | 0.186 | 0.190 | 0.215 | 0.151 |
| 300 | 0.249 | 0.216 | 0.231 | 0.335 | 0.250 |
| 600 | 0.333 | 0.295 | 0.296 | 0.436 | 0.340 |

#### Third-order force constants

Each atom of the primitive cell was moved by ±0.03 Å along each axis, together with each atom within 5.60 Å of it, in a supercell of 108 atoms. That took 26,280 supercells. From the force F on a third atom, Φ = −[F(+,+) − F(+,−) − F(−,+) + F(−,−)]/(4h²), where h is the step. The constants were kept for the 15,510 ordered sets of three atoms, the first in the primitive cell, that all lie within that range of one another. They should not depend on the order of the three, and averaging over the orders changed them by 0.92%. They should also sum to zero over any one atom, since moving the whole crystal costs nothing. The cut-off breaks that rule slightly, and restoring it changed them by 1.43%.

#### Widths

A mode decays into two others, or merges with one, at a rate given by the golden rule, and its width is that rate over 2π. The sum runs over a mesh of 420 wave vectors, of which 132 are distinct, with tetrahedra for the conservation of energy. Natural isotopes add a width that doesn't depend on temperature. Widths here are full widths in THz, and a lifetime is τ = 1/(2π × width). These are the optical modes at Γ. The rule fails for a mode that is wider than its frequency, and overstates the isotopes' width in a flat branch. No separate long-range electric term is added to the phonons, so the splitting of longitudinal from transverse optical modes is missing at Γ and rough near it.

| Mode | THz | Width at 100 K | 300 K | 600 K | From isotopes | Lifetime at 300 K (ps) |
| --- | --- | --- | --- | --- | --- | --- |
| 4 | 1.75 | 0.0218 | 0.0764 | 0.1552 | 0.0009 | 2.06 |
| 5 | 1.83 | 0.0202 | 0.0728 | 0.1484 | 0.0007 | 2.17 |
| 6 | 1.95 | 0.0174 | 0.0627 | 0.1280 | 0.0006 | 2.51 |
| 7 | 2.10 | 0.0227 | 0.0802 | 0.1632 | 0.0010 | 1.96 |
| 8 | 2.15 | 0.0145 | 0.0547 | 0.1122 | 0.0004 | 2.89 |
| 9 | 2.55 | 0.0232 | 0.0857 | 0.1752 | 0.0008 | 1.84 |
| 10 | 2.56 | 0.0268 | 0.0998 | 0.2051 | 0.0006 | 1.59 |
| 11 | 2.77 | 0.0198 | 0.0747 | 0.1535 | 0.0015 | 2.09 |
| 12 | 2.81 | 0.0122 | 0.0497 | 0.1042 | 0.0015 | 3.11 |
| 13 | 3.00 | 0.0208 | 0.0748 | 0.1526 | 0.0017 | 2.08 |
| 14 | 3.19 | 0.0389 | 0.1309 | 0.2655 | 0.0071 | 1.15 |
| 15 | 3.24 | 0.0156 | 0.0561 | 0.1145 | 0.0035 | 2.67 |
| 16 | 3.40 | 0.0216 | 0.0818 | 0.1685 | 0.0030 | 1.88 |
| 17 | 3.65 | 0.0633 | 0.1990 | 0.4015 | 0.0014 | 0.794 |
| 18 | 3.69 | 0.0305 | 0.0951 | 0.1917 | 0.0014 | 1.65 |
| 19 | 4.05 | 0.0337 | 0.1169 | 0.2392 | 0.0006 | 1.35 |
| 20 | 4.19 | 0.0291 | 0.0999 | 0.2033 | 0.0031 | 1.55 |
| 21 | 4.37 | 0.0426 | 0.1458 | 0.3000 | 0.0011 | 1.08 |
| 22 | 4.45 | 0.0649 | 0.1923 | 0.3852 | 0.0016 | 0.821 |
| 23 | 4.50 | 0.0533 | 0.1622 | 0.3259 | 0.0021 | 0.969 |
| 24 | 4.78 | 0.0293 | 0.0937 | 0.1897 | 0.0020 | 1.66 |
| 25 | 4.93 | 0.0467 | 0.1383 | 0.2775 | 0.0036 | 1.12 |
| 26 | 5.00 | 0.0514 | 0.1560 | 0.3141 | 0.0042 | 0.994 |
| 27 | 5.15 | 0.0445 | 0.1401 | 0.2835 | 0.0032 | 1.11 |
| 28 | 5.19 | 0.0424 | 0.1286 | 0.2589 | 0.0035 | 1.20 |
| 29 | 5.41 | 0.0578 | 0.1805 | 0.3650 | 0.0000 | 0.882 |
| 30 | 6.04 | 0.0509 | 0.1693 | 0.3469 | 0.0041 | 0.918 |
| 31 | 6.06 | 0.0540 | 0.1507 | 0.2996 | 0.0014 | 1.05 |
| 32 | 6.27 | 0.0403 | 0.1142 | 0.2278 | 0.0053 | 1.33 |
| 33 | 6.34 | 0.0493 | 0.1379 | 0.2749 | 0.0024 | 1.13 |
| 34 | 6.41 | 0.0669 | 0.1962 | 0.3967 | 0.0081 | 0.779 |
| 35 | 7.05 | 0.0359 | 0.1345 | 0.2882 | 0.0030 | 1.16 |
| 36 | 7.44 | 0.0361 | 0.1031 | 0.2063 | 0.0022 | 1.51 |
| 37 | 7.63 | 0.0470 | 0.1415 | 0.2870 | 0.0316 | 0.919 |
| 38 | 7.66 | 0.0334 | 0.0871 | 0.1724 | 0.0667 | 1.03 |
| 39 | 7.73 | 0.0422 | 0.1293 | 0.2634 | 0.0023 | 1.21 |
| 40 | 8.01 | 0.0409 | 0.1333 | 0.2732 | 0.0143 | 1.08 |
| 41 | 8.21 | 0.0329 | 0.0835 | 0.1643 | 0.1076 | 0.833 |
| 42 | 8.25 | 0.0361 | 0.0903 | 0.1774 | 0.1346 | 0.708 |
| 43 | 8.73 | 0.0658 | 0.1948 | 0.3949 | 0.0104 | 0.776 |
| 44 | 9.46 | 0.0814 | 0.2483 | 0.5149 | 0.0000 | 0.641 |
| 45 | 9.59 | 0.1170 | 0.3862 | 0.8244 | 0.0000 | 0.412 |
| 46 | 10.26 | 0.0472 | 0.1292 | 0.2619 | 0.0040 | 1.19 |
| 47 | 11.04 | 0.1440 | 0.3677 | 0.7453 | 0.0001 | 0.433 |
| 48 | 11.59 | 0.1340 | 0.3240 | 0.6408 | 0.0064 | 0.482 |
| 49 | 12.82 | 0.1381 | 0.3324 | 0.6533 | 0.0010 | 0.477 |
| 50 | 14.20 | 0.1382 | 0.3603 | 0.7263 | 0.0450 | 0.393 |
| 51 | 15.47 | 0.2444 | 0.5406 | 1.0442 | 0.0008 | 0.294 |
| 52 | 18.05 | 0.1399 | 0.3193 | 0.6219 | 0.0041 | 0.492 |
| 53 | 20.72 | 0.1415 | 0.2200 | 0.3880 | 0.0243 | 0.652 |
| 54 | 21.40 | 0.2735 | 0.4378 | 0.7748 | 0.0080 | 0.357 |

Over the whole mesh at 300 K, with the branches numbered by frequency and the means weighted by heat capacity:

| Branch | Mean THz | Heat capacity (kJ/(m³ K)) | Mean speed (km/s) | Mean width (THz) | Particle conductivity (mW/(m K)) |
| --- | --- | --- | --- | --- | --- |
| 1 | 1.36 | 42.3 | 1.178 | 0.0496 | 189.2 |
| 2 | 1.51 | 42.3 | 1.086 | 0.0589 | 269.2 |
| 3 | 1.76 | 42.2 | 0.841 | 0.0578 | 193.0 |
| 4 | 1.91 | 42.3 | 0.596 | 0.0620 | 32.0 |
| 5 | 2.07 | 42.2 | 0.599 | 0.0614 | 24.0 |
| 6 | 2.20 | 42.1 | 0.520 | 0.0570 | 13.8 |
| 7 | 2.34 | 42.1 | 0.484 | 0.0548 | 11.6 |
| 8 | 2.43 | 42.1 | 0.499 | 0.0548 | 12.8 |
| 9 | 2.61 | 42.0 | 0.574 | 0.0574 | 17.1 |
| 10 | 2.72 | 41.9 | 0.513 | 0.0616 | 13.1 |
| 11 | 2.85 | 41.9 | 0.456 | 0.0628 | 9.8 |
| 12 | 2.95 | 41.8 | 0.449 | 0.0706 | 8.7 |
| 13 | 3.08 | 41.7 | 0.424 | 0.0791 | 7.1 |
| 14 | 3.20 | 41.7 | 0.380 | 0.0900 | 5.1 |
| 15 | 3.32 | 41.6 | 0.406 | 0.0944 | 4.6 |
| 16 | 3.43 | 41.5 | 0.441 | 0.1028 | 5.2 |
| 17 | 3.61 | 41.4 | 0.485 | 0.1197 | 5.1 |
| 18 | 3.73 | 41.3 | 0.594 | 0.1247 | 7.8 |
| 19 | 3.93 | 41.2 | 0.575 | 0.1502 | 6.9 |
| 20 | 4.07 | 41.1 | 0.640 | 0.1537 | 7.5 |
| 21 | 4.21 | 41.0 | 0.539 | 0.1452 | 5.5 |
| 22 | 4.33 | 40.9 | 0.523 | 0.1510 | 4.8 |
| 23 | 4.54 | 40.8 | 0.591 | 0.1286 | 7.5 |
| 24 | 4.73 | 40.6 | 0.525 | 0.1315 | 5.6 |
| 25 | 4.91 | 40.5 | 0.493 | 0.1391 | 4.7 |
| 26 | 5.02 | 40.4 | 0.367 | 0.1503 | 2.4 |
| 27 | 5.12 | 40.3 | 0.306 | 0.1568 | 1.8 |
| 28 | 5.23 | 40.2 | 0.372 | 0.1437 | 2.5 |
| 29 | 5.64 | 39.8 | 0.438 | 0.1613 | 2.9 |
| 30 | 5.81 | 39.7 | 0.500 | 0.1526 | 4.3 |
| 31 | 6.07 | 39.4 | 0.677 | 0.1711 | 7.1 |
| 32 | 6.23 | 39.2 | 0.407 | 0.1815 | 2.5 |
| 33 | 6.39 | 39.1 | 0.410 | 0.1859 | 2.5 |
| 34 | 6.53 | 38.9 | 0.491 | 0.1843 | 3.4 |
| 35 | 7.09 | 38.3 | 0.348 | 0.1497 | 2.1 |
| 36 | 7.33 | 38.0 | 0.658 | 0.1466 | 7.1 |
| 37 | 7.56 | 37.7 | 0.172 | 0.1443 | 0.5 |
| 38 | 7.63 | 37.7 | 0.235 | 0.1302 | 1.1 |
| 39 | 7.83 | 37.4 | 0.218 | 0.1051 | 1.1 |
| 40 | 8.00 | 37.2 | 0.171 | 0.1041 | 0.7 |
| 41 | 8.21 | 37.0 | 0.172 | 0.2248 | 0.4 |
| 42 | 8.26 | 36.9 | 0.133 | 0.2788 | 0.2 |
| 43 | 8.54 | 36.5 | 0.687 | 0.2310 | 5.5 |
| 44 | 8.94 | 36.0 | 1.036 | 0.2247 | 12.1 |
| 45 | 9.83 | 34.8 | 0.464 | 0.2882 | 1.7 |
| 46 | 10.20 | 34.3 | 0.535 | 0.1901 | 3.9 |
| 47 | 11.12 | 32.9 | 0.174 | 0.3681 | 0.2 |
| 48 | 11.48 | 32.4 | 0.526 | 0.3645 | 1.5 |
| 49 | 13.41 | 29.4 | 1.210 | 0.3490 | 7.7 |
| 50 | 14.19 | 28.2 | 0.328 | 0.3810 | 0.6 |
| 51 | 16.49 | 24.5 | 2.245 | 0.4629 | 18.8 |
| 52 | 18.60 | 21.3 | 2.402 | 0.3514 | 24.4 |
| 53 | 20.55 | 18.6 | 0.792 | 0.2702 | 2.7 |
| 54 | 21.19 | 17.7 | 1.100 | 0.3907 | 4.4 |

The heat capacity comes to 2.04 MJ/(m³ K), and the last column to 0.998 W/(m K). The mean mode moves at 0.56 km/s and has a width of 0.15 THz, against a mean spacing between branches of 22.17/54 = 0.41 THz. Weighted by the particle conductivity, the median speed is 2.24 km/s, the median lifetime 6.9 ps and the median mean free path 15 nm.

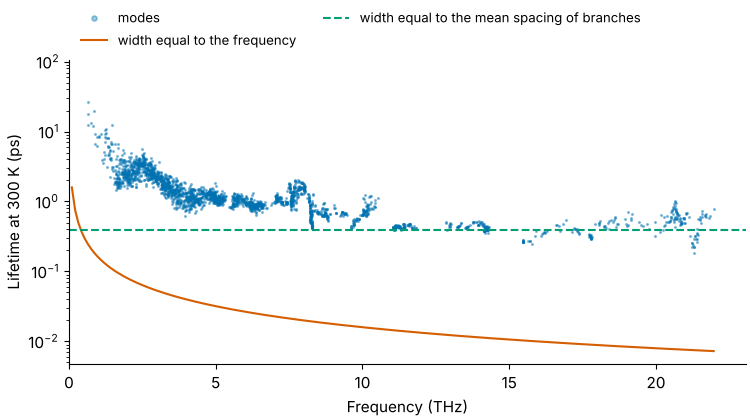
The lifetimes at 300 K of 2,500 modes of S2, picked at random from the mesh's distinct wave vectors. Modes below the dashed line overlap their neighbours, as do some above it where branches crowd. Below the solid line a mode would hardly oscillate, and none of those drawn lies there.

#### The conductivity

Conductivities are in W/(m K). x, y and z are the Cartesian axes in which the conventional cell's unit vectors are a = (1.000, 0.000, 0.000), b = (0.000, 1.000, 0.000), c = (−0.190, 0.000, 0.982).

| T (K) | xx | yy | zz | yz | xz | xy | Mean as particles | Mean between branches | Mean in total | Width ÷ frequency, capped at 100%, mean by heat capacity |
| --- | --- | --- | --- | --- | --- | --- | --- | --- | --- | --- |
| 50 | 8.651 | 9.262 | 6.648 | 0.000 | 0.463 | 0.000 | 8.106 | 0.081 | 8.187 | 0.3% |
| 100 | 3.364 | 3.759 | 2.554 | 0.000 | 0.111 | 0.000 | 3.078 | 0.147 | 3.225 | 0.8% |
| 150 | 2.237 | 2.551 | 1.679 | 0.000 | 0.051 | 0.000 | 1.960 | 0.195 | 2.155 | 1.3% |
| 200 | 1.759 | 2.031 | 1.304 | 0.000 | 0.028 | 0.000 | 1.468 | 0.230 | 1.698 | 1.7% |
| 300 | 1.325 | 1.539 | 0.963 | 0.000 | 0.009 | 0.000 | 0.998 | 0.278 | 1.276 | 2.6% |
| 400 | 1.115 | 1.290 | 0.804 | 0.000 | 0.001 | 0.000 | 0.761 | 0.309 | 1.070 | 3.4% |
| 500 | 0.990 | 1.136 | 0.712 | 0.000 | −0.003 | 0.000 | 0.615 | 0.330 | 0.946 | 4.3% |
| 600 | 0.906 | 1.032 | 0.652 | 0.000 | −0.006 | 0.000 | 0.517 | 0.347 | 0.863 | 5.2% |
| 750 | 0.823 | 0.928 | 0.592 | 0.000 | −0.008 | 0.000 | 0.416 | 0.365 | 0.781 | 6.5% |
| 900 | 0.768 | 0.858 | 0.553 | 0.000 | −0.008 | 0.000 | 0.348 | 0.378 | 0.726 | 7.7% |

At 300 K the principal values are 0.963, 1.32 and 1.54, and the terms between branches give 22% of the mean. From 300 to 600 K the mean goes as T to the power −0.56, where particles with a classical heat capacity would give −1. The value at 50 K hangs on few modes, and is the least sure.

With the heat capacity C, the mean conductivity gives the diffusivity κ/C, which sets how fast a change of temperature spreads, and the effusivity √(κC), which sets how much heat a surface takes up.

| T (K) | κ (W/(m K)) | C (MJ/(m³ K)) | Diffusivity (mm²/s) | Effusivity (W √s/(m² K)) |
| --- | --- | --- | --- | --- |
| 100 | 3.23 | 1.27 | 2.55 | 2020 |
| 300 | 1.28 | 2.04 | 0.624 | 1610 |
| 600 | 0.863 | 2.22 | 0.388 | 1390 |

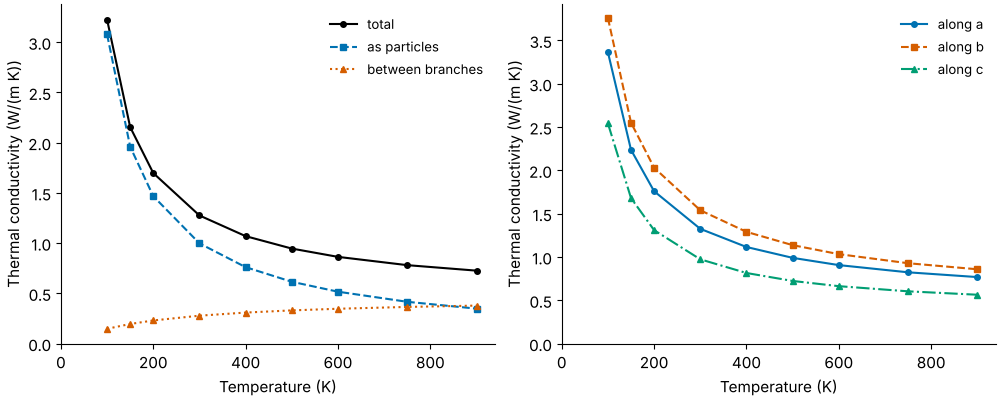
The lattice's thermal conductivity of S2, from the first run (on a mesh, with Lorentzian lines), as the mean over directions with its two parts (left), and in total along the conventional cell's axes (right).

#### Which phonons carry it

| Frequency (THz) | Particle conductivity at 300 K (mW/(m K)) |
| --- | --- |
| 0.00 to 1.11 | 364.6 |
| 1.11 to 2.23 | 349.6 |
| 2.23 to 3.34 | 95.4 |
| 3.34 to 4.45 | 44.3 |
| 4.45 to 5.57 | 24.8 |
| 5.57 to 6.68 | 22.1 |
| 6.68 to 7.79 | 11.3 |
| 7.79 to 8.91 | 14.4 |
| 8.91 to 10.02 | 6.9 |
| 10.02 to 11.13 | 4.1 |
| 11.13 to 12.24 | 1.6 |
| 12.24 to 13.36 | 3.7 |
| 13.36 to 14.47 | 4.6 |
| 14.47 to 15.58 | 0.0 |
| 15.58 to 16.70 | 10.9 |
| 16.70 to 17.81 | 8.4 |
| 17.81 to 18.92 | 13.7 |
| 18.92 to 20.04 | 10.3 |
| 20.04 to 21.15 | 4.3 |
| 21.15 to 22.26 | 2.9 |

| Mean free path up to (nm) | Share of the particle conductivity |
| --- | --- |
| 0.24 | 0.4% |
| 0.48 | 2.5% |
| 0.96 | 11.9% |
| 1.9 | 25.1% |
| 3.9 | 32.7% |
| 7.7 | 39.2% |
| 15 | 49.8% |
| 31 | 67.0% |
| 62 | 85.2% |

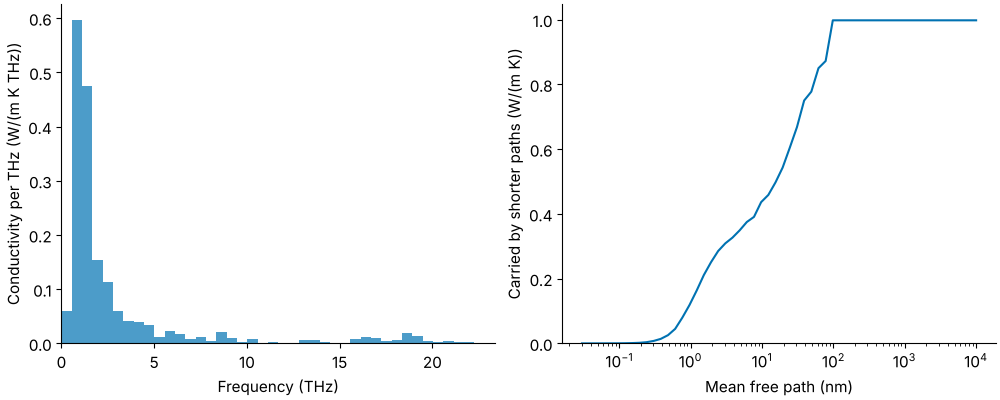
Which phonons of S2 carry the particle part of the conductivity at 300 K, by frequency (left) and accumulated over mean free path (right). Half of it comes from under 1.4 THz, and half from paths shorter than 15 nm.

Walls a distance L apart add a rate of about v/L to each mode. This is the mean conductivity with them, taking the terms between branches as unchanged, beside that of an isotopically pure crystal.

| T (K) | Large crystal | L = 10 nm | L = 30 nm | L = 100 nm | L = 1,000 nm | No isotopes |
| --- | --- | --- | --- | --- | --- | --- |
| 100 | 3.23 | 0.878 | 1.34 | 1.96 | 2.94 | 3.29 |
| 300 | 1.28 | 0.762 | 0.935 | 1.10 | 1.25 | 1.28 |
| 600 | 0.863 | 0.665 | 0.748 | 0.814 | 0.857 | 0.866 |

#### Convergence

At 300 K, as means over directions in W/(m K):

| Run | Wave vectors | Range of the constants (Å) | As particles | Between branches | Total |
| --- | --- | --- | --- | --- | --- |
| Main | 420 | 5.60 | 0.998 | 0.278 | 1.276 |
| Coarser mesh | 168 | 5.60 | 0.909 | 0.274 | 1.183 |
| Coarser mesh and shorter range | 168 | 4.61 | 1.053 | 0.266 | 1.319 |

The runs' differences give an error bar on the mean at 300 K. Where the finer mesh gives more, what a mesh misses is taken to go as its spacing.

| Source | Arithmetic | Change (W/(m K)) |
| --- | --- | --- |
| Mesh, carried on to an endless one | (1.276 − 1.183)/(∛(420/168) − 1) | 0.260 |
| Range of the constants | 1.319 − 1.183 | 0.136 |

The root of the sum of their squares is 0.293 W/(m K).

A finite mesh misses the longest sound waves, and relaxation times treat collisions that keep the crystal momentum as if they resisted the flow. Both tend to make the value too low, and leaving out four-phonon scattering and defects makes it too high.

### The polymorph's values

At 300 K the mean is 1.3 ± 0.3 W/(m K). That bar is the mean's alone, and covers the mesh and the range of the third-order constants, but those constants weren't tested against DFT for S2. It doesn't cover the harmonic supercell's size, four-phonon scattering, the shift of frequencies with temperature or defects, which may matter more.

At 300 K S2 conducts 1.32, 1.54 and 0.973 W/(m K) along its conventional axes a, b and c. Half of its particle part comes from mean free paths under 15 nm, and grains of 30 nm would bring the mean down to 0.935 W/(m K).

A screw axis or glide plane pairs bands on the zone's faces. Where the mesh has points there, their heat can be counted as coherence, so that share may be too high and the particle part too low. The total is hardly affected, but the figures for grains and free paths rest on the particle part. The potential has no spins, so magnetic order, its heat capacity and its coupling to the lattice are left out. For Mn in S2 44% of the rms force isn't harmonic at 600 K, so that element's motion is rough from there. No separate long-range electric term is added to the phonons, so the splitting of longitudinal from transverse optical modes is missing at Γ and rough near it. The values are for a perfect crystal, and assume that the phase survives at each temperature.

The mesh misses the longest sound waves, which its part of the bar doesn't cover. In other structures that left the conductivity too low as a rule, most of all when cold.

## Inelastic neutron scattering of polymorph S2

The phonons here are calculated in the learned interatomic potential that was used for the structure search.

A neutron that creates a phonon loses that phonon's energy, so the scattering at each momentum transfer Q maps the spectrum. For one mode of angular frequency ω and eigenvector e, the strength is |Σ b·exp(−Q·U·Q/2)·(Q·e)/√m|²·(n + 1)·ħ/(2ω). Σ runs over the primitive cell's N atoms, b is the natural element's coherent scattering length in pymatgen's table, U the atom's mean square displacement, m its mass and n the mode's occupation. The dynamical matrix is taken at Q with the atoms' positions in its phases, so e already holds the phase factor through which the atoms interfere. S(Q, E) is the sum of the strengths in an energy bin, averaged over the directions of Q, and divided by N and by the bin's width. Modes under 0.1 THz are left out.

Polymorph S2's values are those of ordering S2 (P2_1, 18 atoms) alone. It stands for 100% of the weight at 300 K, which is its own and that of any other orderings that weren't calculated and are assigned to it. It is periodic, so disorder among the sites isn't included.

### Polymorph S2

The phonons are the learned potential's, from a supercell of 2286 atoms. In each of 40 shells of Q, 0.25 1/Å thick, 100 vectors were drawn at random. The table gives S(Q, E) in thousandths of fm² per meV and atom, averaged over ranges of Q in 1/Å. Empty rows are skipped. Below the optical modes the scattering comes from few of the vectors, and is the least sure. Warming fills the low modes, but its thermal factor also weakens every one-phonon line, so the warm spectrum can lie under the cold one at high energies.

| Energy (meV) | 20 K, Q 0 to 2 | 20 K, Q 2 to 4 | 20 K, Q 4 to 6 | 20 K, Q 6 to 8 | 20 K, Q 8 to 10 | 300 K, Q 2 to 10 |
| --- | --- | --- | --- | --- | --- | --- |
| 0.0 to 2.4 | 0.6 | 2.9 | 15.3 | 20.3 | 110.8 | 285.2 |
| 2.4 to 4.8 | 0.5 | 10.0 | 27.2 | 51.3 | 77.2 | 182.6 |
| 4.8 to 7.2 | 3.5 | 34.7 | 85.2 | 149.5 | 253.7 | 372.3 |
| 7.2 to 9.5 | 6.2 | 50.0 | 117.1 | 232.6 | 355.4 | 411.5 |
| 9.5 to 11.9 | 5.8 | 43.6 | 110.9 | 191.5 | 313.5 | 314.7 |
| 11.9 to 14.3 | 6.0 | 37.5 | 98.6 | 178.2 | 282.3 | 248.9 |
| 14.3 to 16.7 | 3.5 | 21.0 | 56.3 | 100.2 | 158.5 | 124.9 |
| 16.7 to 19.1 | 2.6 | 19.0 | 52.9 | 91.4 | 147.2 | 103.9 |
| 19.1 to 21.5 | 2.0 | 18.4 | 48.4 | 89.1 | 135.8 | 88.2 |
| 21.5 to 23.8 | 0.8 | 8.1 | 21.6 | 38.3 | 61.3 | 36.9 |
| 23.8 to 26.2 | 0.8 | 10.3 | 26.5 | 49.3 | 73.1 | 43.6 |
| 26.2 to 28.6 | 0.6 | 6.7 | 15.8 | 29.8 | 42.6 | 25.2 |
| 28.6 to 31.0 | 1.3 | 11.9 | 29.4 | 52.2 | 82.3 | 46.0 |
| 31.0 to 33.4 | 3.8 | 22.9 | 61.0 | 114.8 | 166.5 | 90.3 |
| 33.4 to 35.8 | 2.1 | 10.2 | 29.6 | 52.7 | 77.4 | 38.7 |
| 35.8 to 38.1 | 0.5 | 3.4 | 9.0 | 15.9 | 24.8 | 12.9 |
| 38.1 to 40.5 | 0.4 | 2.6 | 6.5 | 13.2 | 23.0 | 10.4 |
| 40.5 to 42.9 | 1.5 | 6.6 | 17.2 | 30.0 | 44.6 | 22.3 |
| 42.9 to 45.3 | 0.1 | 0.6 | 1.0 | 2.0 | 3.3 | 1.5 |
| 45.3 to 47.7 | 1.2 | 9.2 | 22.8 | 40.3 | 56.7 | 27.7 |
| 47.7 to 50.1 | 0.4 | 2.3 | 6.0 | 12.6 | 18.2 | 8.2 |
| 52.4 to 54.8 | 0.2 | 1.4 | 4.0 | 7.6 | 10.5 | 5.1 |
| 54.8 to 57.2 | 0.3 | 1.5 | 3.9 | 6.8 | 9.4 | 4.6 |
| 57.2 to 59.6 | 0.8 | 4.4 | 11.2 | 19.0 | 28.0 | 13.2 |
| 62.0 to 64.4 | 0.0 | 0.5 | 1.3 | 2.5 | 3.8 | 1.7 |
| 64.4 to 66.7 | 0.1 | 0.9 | 2.4 | 5.3 | 6.9 | 3.3 |
| 66.7 to 69.1 | 0.1 | 0.7 | 1.9 | 4.0 | 5.5 | 2.5 |
| 69.1 to 71.5 | 0.1 | 0.9 | 2.4 | 3.6 | 4.4 | 2.4 |
| 71.5 to 73.9 | 0.1 | 0.9 | 2.5 | 4.2 | 5.8 | 2.8 |
| 73.9 to 76.3 | 0.2 | 1.5 | 3.5 | 6.6 | 9.5 | 4.3 |
| 76.3 to 78.7 | 0.1 | 0.6 | 1.9 | 3.5 | 4.6 | 2.2 |
| 78.7 to 81.0 | 0.1 | 0.6 | 1.5 | 3.0 | 3.7 | 1.8 |
| 81.0 to 83.4 | 0.0 | 0.3 | 0.7 | 2.1 | 2.7 | 1.2 |
| 83.4 to 85.8 | 0.5 | 2.7 | 8.0 | 14.2 | 21.0 | 9.1 |
| 85.8 to 88.2 | 0.4 | 2.1 | 5.4 | 9.3 | 12.8 | 5.9 |
| 88.2 to 90.6 | 0.3 | 1.1 | 2.5 | 4.7 | 7.8 | 3.2 |
| 90.6 to 93.0 | 0.0 | 0.1 | 0.2 | 0.3 | 0.4 | 0.2 |

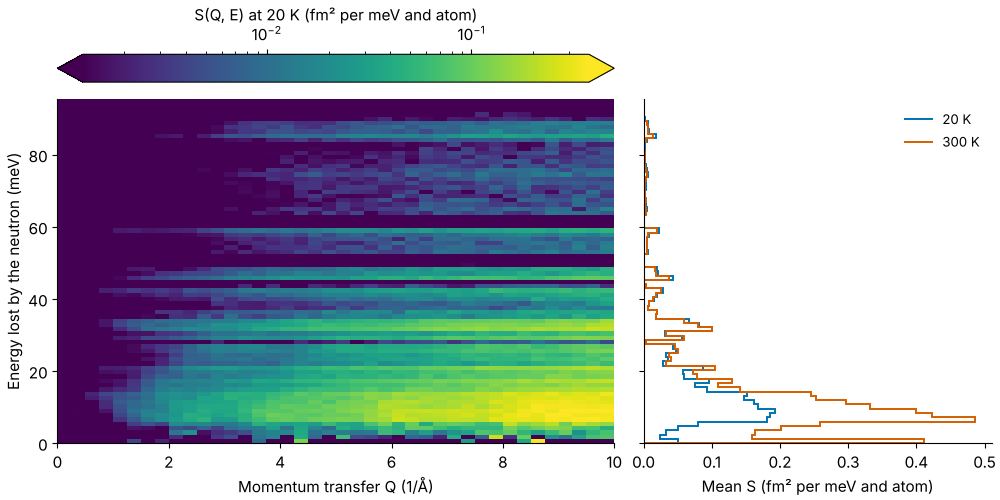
The coherent one-phonon scattering by a powder of S2 at 20 K (left, on a logarithmic scale), and its mean over Q from 2 to 10 1/Å at two temperatures (right). The speckle comes from sampling 100 vectors in each shell of Q.

These are the peaks of the mean spectrum at 20 K. A peak is a bin, 1.19 meV wide, that stands over three combined standard errors above the dip between it and any higher one. The search starts after the first bin that lies wholly above 0.1 THz, and at most the ten highest are listed.

| Energy (meV) | THz | S (fm² per meV and atom) | Standard error of S over ten batches of directions |
| --- | --- | --- | --- |
| 8.9 | 2.16 | 0.1929 | ±0.0039 |
| 17.3 | 4.18 | 0.0961 | ±0.0014 |
| 20.9 | 5.04 | 0.0878 | ±0.0012 |
| 23.2 | 5.62 | 0.0361 | ±0.0006 |
| 25.6 | 6.20 | 0.0468 | ±0.0007 |
| 29.2 | 7.06 | 0.0563 | ±0.0017 |
| 31.6 | 7.64 | 0.1010 | ±0.0015 |
| 42.3 | 10.23 | 0.0290 | ±0.0009 |
| 45.9 | 11.09 | 0.0428 | ±0.0009 |
| 59.0 | 14.26 | 0.0229 | ±0.0005 |

### Limits

As a test, six supercells were drawn from the harmonic phonons' own distribution of displacements, with zero-point motion. This is the rms force that the harmonic constants miss in them, as a share of the whole, at the first of 100, 300 and 600 K where it passes 40%. The test's supercell is smaller than the phonons', and has harmonic constants of its own. A large share need not shift an element's mean frequency much.

| T (K) | All atoms of S2 | O | Ti | Mn | Se |
| --- | --- | --- | --- | --- | --- |
| 600 | 33% | 30% | 30% | 44% | 34% |

The bars cover the sampling alone. Incoherent scattering, absorption, scattering by several phonons and the modes' widths are left out, as is which Q and E an instrument can reach. For Mn in S2 44% of the rms force isn't harmonic at 600 K, so that element's motion is rough from there. No separate long-range electric term is added to the phonons, so the splitting of longitudinal from transverse optical modes is missing at Γ and rough near it. The potential has no spins, and magnetic scattering is left out.

## Powder patterns and thermal motion of polymorph S2

DFT here is VASP in r²SCAN+rVV10.

The phonons here are calculated in the learned interatomic potential that was used for the structure search.

A powder pattern is how a laboratory would recognise the phase. The lines' places follow from the cell by Bragg's law, λ = 2d sin θ, and their strengths from the structure factor F = Σ f·exp(−2π² g·U·g)·exp(2πi g·r), summed over the atoms. Here g is the reciprocal vector of length 1/d, r an atom's place, U its tensor of mean square displacements, and f its scattering strength. For X-rays f starts at the atomic number and falls with sin θ/λ, and for neutrons it's a fixed length, which doesn't grow with the atomic number. Both come from standard tables for neutral, natural atoms. The wavelength is set to λ = 1.5406 Å (copper Kα₁) throughout.

Polymorph S2's values are those of ordering S2 (P2_1, 18 atoms) alone. It stands for 100% of the weight at 300 K, which is its own and that of any other orderings that weren't calculated and are assigned to it. It is periodic, so disorder among the sites isn't included.

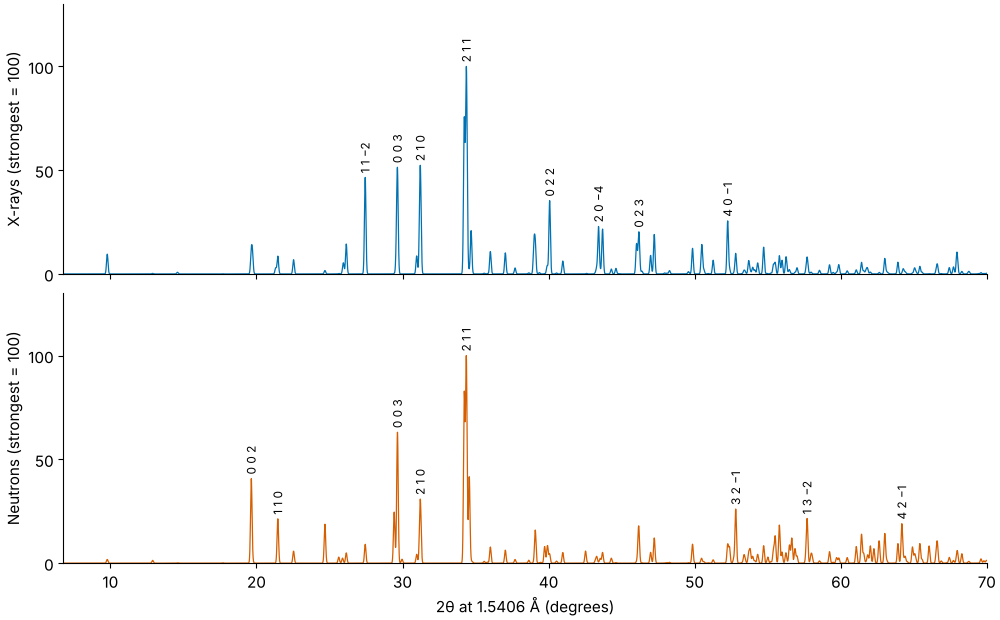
The calculated powder pattern of S2, for X-rays (top) and neutrons (bottom). Lines are given a full width of 0.12°, and some strong peaks are labelled, in the conventional cell of S2, by the reflection that adds the most at their top.

### Polymorph S2

DFT's static cell, in P2_1, has a = 6.970, b = 5.171 and c = 9.162 Å, with α = 90.0°, β = 101.1° and γ = 90.0°. The thermal strain comes from the learned potential's phonons in twelve strained cells. To first order it is the elastic compliance times Σ E·γ/V, where E is a mode's energy with its zero-point part, γ its Grüneisen tensor and V the volume. At 300 K that gives 0.38%, 0.27% and 0.51% along a, b and c. The cell then has a = 6.996, b = 5.185 and c = 9.209 Å, with α = 90.0°, β = 101.3° and γ = 90.0°, which is 1.1% larger in volume. The fractional coordinates are left as DFT's.

#### Thermal motion

An atom of mass m has U = Σ E·e·e*/(m·ω²), averaged over the mesh's wave vectors and summed over the branches, where E is a mode's energy with its zero-point part and e the atom's part of its eigenvector. These come from the learned potential's harmonic phonons, on a mesh of 12×10×8. A finite mesh misses a little of the longest waves' motion. At 300 K the distinct sites have the following, in Å², with B = 8π²U for the mean.

| Element and Wyckoff letter | x | y | z | Least U | Middle | Greatest | Mean U | B |
| --- | --- | --- | --- | --- | --- | --- | --- | --- |
| O a | 0.8399 | 0.1596 | 0.4742 | 0.0061 | 0.0105 | 0.0116 | 0.0094 | 0.74 |
| O a | 0.5895 | 0.7069 | 0.5106 | 0.0058 | 0.0083 | 0.0117 | 0.0086 | 0.68 |
| Ti a | 0.4016 | 0.5274 | 0.5915 | 0.0053 | 0.0061 | 0.0068 | 0.0060 | 0.48 |
| Mn a | 0.8771 | 0.5394 | 0.5437 | 0.0078 | 0.0099 | 0.0182 | 0.0120 | 0.95 |
| Mn a | 0.2407 | 0.5226 | 0.9923 | 0.0097 | 0.0113 | 0.0150 | 0.0120 | 0.95 |
| Se a | 0.5611 | 0.3302 | 0.1704 | 0.0065 | 0.0080 | 0.0096 | 0.0080 | 0.63 |
| Se a | 0.9334 | 0.7352 | 0.8240 | 0.0075 | 0.0113 | 0.0125 | 0.0104 | 0.82 |
| Se a | 0.7800 | 0.6943 | 0.2291 | 0.0074 | 0.0092 | 0.0100 | 0.0089 | 0.70 |
| Se a | 0.7112 | 0.3761 | 0.7998 | 0.0062 | 0.0087 | 0.0209 | 0.0120 | 0.95 |

| T (K) | Mean U of O | Mean U of Ti | Mean U of Mn | Mean U of Se |
| --- | --- | --- | --- | --- |
| 0 | 0.0035 | 0.0017 | 0.0025 | 0.0019 |
| 100 | 0.0045 | 0.0026 | 0.0046 | 0.0037 |
| 200 | 0.0066 | 0.0042 | 0.0082 | 0.0067 |
| 300 | 0.0090 | 0.0060 | 0.0120 | 0.0098 |
| 400 | 0.0115 | 0.0079 | 0.0158 | 0.0130 |
| 600 | 0.0168 | 0.0117 | 0.0236 | 0.0194 |
| 900 | 0.0249 | 0.0174 | 0.0353 | 0.0290 |

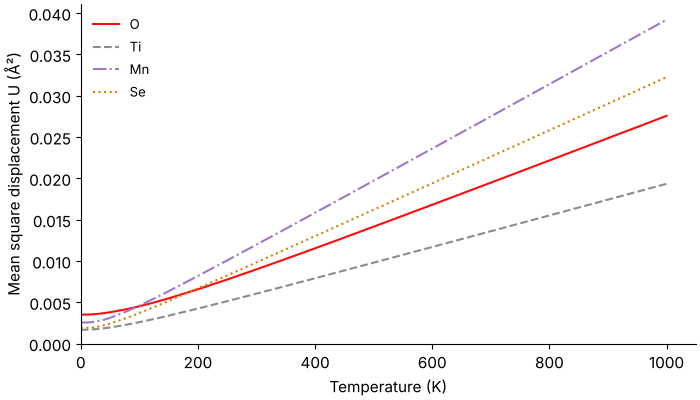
The harmonic mean square displacement along one direction in S2, averaged over directions and over each element's atoms. What remains at 0 K is zero-point motion.

#### The strongest X-ray line, worked through

For 2 1 1, d = 2.6075 Å, so 2θ = 34.37° and sin θ/λ = 0.1918 per Å. Each element's sum is over its atoms in the calculated cell of 18, and holds their phases and thermal factors.

| Element | f (electrons) | Sum, real part | Imaginary part |
| --- | --- | --- | --- |
| O | 5.76 | 3.101 | −1.352 |
| Ti | 16.30 | −0.206 | 1.191 |
| Mn | 19.29 | −0.501 | 2.115 |
| Se | 27.30 | 6.585 | 1.461 |

Adding f times each sum gives |F| = 206.4 electrons. The line's strength is |F|² times the number of equivalent reflections, 4, times the Lorentz and polarisation factor (1 + cos²2θ)/(sin²θ·cos θ) = 20.2. Neutrons have the same form without the factor 1 + cos²2θ.

#### Lines

From 2θ = 3.1° to 70°, 134 distinct reflections reach 1% of the strongest for X-rays or for neutrons. Reflections that overlap are listed apart.

| h k l | d (Å) | 2θ (°) | Equivalents | X-ray F (electrons) | X-ray strength (strongest = 100) | Neutron F (fm) | Neutron strength (strongest = 100) |
| --- | --- | --- | --- | --- | --- | --- | --- |
| 0 0 1 | 9.0301 | 9.79 | 2 | 26.2 | 10.9 | 4.2 | 1.9 |
| 1 0 0 | 6.8608 | 12.89 | 2 | 5.8 | 0.3 | 4.8 | 1.4 |
| 0 0 2 | 4.5151 | 19.65 | 2 | 55.1 | 11.6 | 40.1 | 43.3 |
| 0 1 1 | 4.4966 | 19.73 | 4 | 37.3 | 10.6 | 5.3 | 1.5 |
| 1 0 −2 | 4.1649 | 21.32 | 2 | 31.6 | 3.2 | 0.1 | 0.0 |
| 1 1 0 | 4.1366 | 21.46 | 4 | 39.1 | 9.7 | 22.5 | 22.9 |
| 1 1 −1 | 3.9412 | 22.54 | 4 | 36.9 | 7.8 | 12.3 | 6.2 |
| 1 1 1 | 3.6031 | 24.69 | 4 | 20.0 | 1.9 | 24.1 | 20.1 |
| 1 0 2 | 3.4722 | 25.64 | 2 | 11.3 | 0.3 | 13.9 | 3.1 |
| 2 0 −1 | 3.4382 | 25.89 | 2 | 16.9 | 0.6 | 12.8 | 2.6 |
| 2 0 0 | 3.4304 | 25.95 | 2 | 52.1 | 5.8 | 1.7 | 0.0 |
| 0 1 2 | 3.4051 | 26.15 | 4 | 62.5 | 16.5 | 13.1 | 5.3 |
| 1 1 −2 | 3.2471 | 27.45 | 4 | 118.1 | 53.1 | 18.6 | 9.7 |
| 2 0 −2 | 3.0326 | 29.43 | 2 | 12.5 | 0.3 | 46.2 | 26.3 |
| 2 0 1 | 3.0166 | 29.59 | 2 | 86.7 | 12.2 | 13.7 | 2.3 |
| 0 0 3 | 3.0100 | 29.65 | 2 | 181.1 | 52.9 | 73.9 | 66.6 |
| 1 0 −3 | 2.9795 | 29.97 | 2 | 0.0 | 0.0 | 13.0 | 2.0 |
| 1 1 2 | 2.8851 | 30.97 | 4 | 58.1 | 9.9 | 14.3 | 4.6 |
| 2 1 −1 | 2.8655 | 31.19 | 4 | 106.3 | 32.7 | 28.1 | 17.4 |
| 2 1 0 | 2.8610 | 31.24 | 4 | 109.8 | 34.8 | 30.0 | 19.9 |
| 2 1 −2 | 2.6178 | 34.23 | 4 | 188.0 | 83.7 | 68.0 | 86.2 |
| 2 1 1 | 2.6075 | 34.37 | 4 | 206.4 | 100.0 | 73.5 | 100.0 |
| 0 1 3 | 2.6032 | 34.42 | 4 | 97.6 | 22.3 | 22.9 | 9.7 |
| 0 2 0 | 2.5926 | 34.57 | 2 | 35.9 | 1.5 | 69.6 | 44.4 |
| 1 1 −3 | 2.5834 | 34.70 | 4 | 101.5 | 23.7 | 6.9 | 0.9 |
| 0 2 1 | 2.4919 | 36.01 | 4 | 76.2 | 12.3 | 22.1 | 8.3 |
| 1 2 0 | 2.4252 | 37.04 | 4 | 76.3 | 11.6 | 20.4 | 6.7 |
| 1 2 −1 | 2.3839 | 37.70 | 4 | 41.5 | 3.3 | 11.0 | 1.9 |
| 3 0 −1 | 2.3282 | 38.64 | 2 | 26.1 | 0.6 | 14.2 | 1.5 |
| 1 1 3 | 2.3077 | 39.00 | 4 | 96.2 | 16.5 | 6.7 | 0.7 |
| 1 2 1 | 2.3026 | 39.09 | 4 | 94.5 | 15.8 | 34.0 | 16.9 |
| 2 1 −3 | 2.2669 | 39.73 | 4 | 9.8 | 0.2 | 24.5 | 8.6 |
| 0 0 4 | 2.2575 | 39.90 | 2 | 71.8 | 4.4 | 21.2 | 3.2 |
| 2 1 2 | 2.2558 | 39.93 | 4 | 7.4 | 0.1 | 21.1 | 6.3 |
| 0 2 2 | 2.2483 | 40.07 | 4 | 155.2 | 40.3 | 18.2 | 4.6 |
| 3 0 −2 | 2.2233 | 40.54 | 2 | 25.3 | 0.5 | 12.4 | 1.0 |
| 1 2 −2 | 2.2010 | 40.97 | 4 | 66.8 | 7.1 | 20.2 | 5.5 |
| 3 1 −1 | 2.1239 | 42.53 | 4 | 4.8 | 0.0 | 22.2 | 6.2 |
| 3 1 0 | 2.0925 | 43.20 | 4 | 19.6 | 0.5 | 10.0 | 1.2 |
| 1 1 −4 | 2.0881 | 43.30 | 4 | 47.4 | 3.2 | 16.4 | 3.3 |
| 2 0 −4 | 2.0824 | 43.42 | 2 | 191.9 | 25.8 | 6.1 | 0.2 |
| 1 2 2 | 2.0774 | 43.53 | 4 | 35.3 | 1.7 | 14.2 | 2.5 |
| 2 0 3 | 2.0704 | 43.69 | 2 | 113.9 | 9.0 | 12.9 | 1.0 |
| 2 2 −1 | 2.0700 | 43.69 | 4 | 70.5 | 6.8 | 10.3 | 1.3 |
| 0 1 4 | 2.0699 | 43.70 | 4 | 71.1 | 7.0 | 16.0 | 3.1 |
| 2 2 0 | 2.0683 | 43.73 | 4 | 43.8 | 2.6 | 4.7 | 0.3 |
| 3 1 −2 | 2.0434 | 44.29 | 4 | 45.0 | 2.7 | 14.8 | 2.6 |
| 1 0 4 | 2.0296 | 44.61 | 2 | 68.3 | 3.1 | 6.9 | 0.3 |
| 2 2 −2 | 1.9706 | 46.02 | 4 | 115.2 | 16.3 | 7.8 | 0.7 |
| 2 2 1 | 1.9662 | 46.13 | 4 | 46.0 | 2.6 | 21.8 | 5.2 |
| 0 2 3 | 1.9644 | 46.17 | 4 | 119.2 | 17.3 | 36.9 | 14.8 |
| 3 1 1 | 1.9626 | 46.22 | 4 | 69.1 | 5.8 | 10.3 | 1.2 |
| 1 2 −3 | 1.9558 | 46.39 | 4 | 35.8 | 1.5 | 4.1 | 0.2 |
| 2 1 −4 | 1.9324 | 46.98 | 4 | 93.3 | 10.2 | 23.0 | 5.6 |
| 2 1 3 | 1.9228 | 47.23 | 4 | 137.0 | 21.7 | 35.2 | 13.0 |
| 3 1 −3 | 1.8836 | 48.28 | 4 | 40.9 | 1.8 | 6.7 | 0.4 |
| 1 0 −5 | 1.8374 | 49.57 | 2 | 49.5 | 1.3 | 7.7 | 0.3 |
| 1 2 3 | 1.8277 | 49.85 | 4 | 117.3 | 14.1 | 32.0 | 9.8 |
| 2 2 −3 | 1.8072 | 50.46 | 4 | 50.0 | 2.5 | 13.6 | 1.7 |
| 0 0 5 | 1.8060 | 50.49 | 2 | 168.7 | 14.1 | 14.3 | 1.0 |
| 2 2 2 | 1.8016 | 50.63 | 4 | 48.6 | 2.3 | 9.0 | 0.8 |
| 3 1 2 | 1.7806 | 51.27 | 4 | 88.6 | 7.5 | 13.7 | 1.7 |
| 4 0 −1 | 1.7491 | 52.26 | 2 | 251.4 | 29.0 | 46.4 | 9.5 |
| 2 0 −5 | 1.7452 | 52.38 | 2 | 77.5 | 2.7 | 42.8 | 8.1 |
| 2 0 4 | 1.7361 | 52.68 | 2 | 33.9 | 0.5 | 23.5 | 2.4 |
| 3 2 −1 | 1.7322 | 52.81 | 4 | 112.0 | 11.3 | 42.9 | 16.1 |
| 1 1 −5 | 1.7319 | 52.82 | 4 | 9.5 | 0.1 | 37.1 | 12.0 |
| 3 2 0 | 1.7150 | 53.38 | 4 | 42.2 | 1.6 | 20.4 | 3.6 |
| 1 2 −4 | 1.7126 | 53.46 | 4 | 35.5 | 1.1 | 13.1 | 1.5 |
| 0 1 5 | 1.7055 | 53.70 | 4 | 91.0 | 7.2 | 24.5 | 5.1 |
| 0 2 4 | 1.7025 | 53.80 | 4 | 43.0 | 1.6 | 28.2 | 6.7 |
| 0 3 1 | 1.6976 | 53.97 | 4 | 65.3 | 3.6 | 20.5 | 3.5 |
| 3 1 −4 | 1.6934 | 54.11 | 4 | 51.0 | 2.2 | 12.0 | 1.2 |
| 3 2 −2 | 1.6877 | 54.31 | 4 | 85.0 | 6.1 | 23.4 | 4.6 |
| 1 3 0 | 1.6760 | 54.72 | 4 | 133.4 | 14.7 | 33.1 | 9.0 |
| 1 0 5 | 1.6679 | 55.01 | 2 | 7.2 | 0.0 | 27.6 | 3.1 |
| 4 1 −1 | 1.6573 | 55.39 | 4 | 78.9 | 5.0 | 28.5 | 6.6 |
| 2 1 −5 | 1.6540 | 55.51 | 4 | 87.0 | 6.1 | 41.3 | 13.7 |
| 2 1 4 | 1.6463 | 55.80 | 4 | 112.6 | 10.0 | 49.7 | 19.7 |
| 3 2 1 | 1.6413 | 55.98 | 4 | 97.8 | 7.5 | 26.8 | 5.7 |
| 4 0 −3 | 1.6343 | 56.24 | 2 | 13.8 | 0.1 | 29.3 | 3.4 |
| 1 3 1 | 1.6339 | 56.26 | 4 | 108.9 | 9.2 | 16.0 | 2.0 |
| 4 1 0 | 1.6284 | 56.46 | 4 | 39.5 | 1.2 | 9.2 | 0.7 |
| 4 0 1 | 1.6276 | 56.49 | 2 | 57.8 | 1.3 | 47.3 | 8.7 |
| 2 2 −4 | 1.6235 | 56.65 | 4 | 21.2 | 0.3 | 40.7 | 12.9 |
| 2 2 3 | 1.6178 | 56.87 | 4 | 34.6 | 0.9 | 31.0 | 7.4 |
| 0 3 2 | 1.6142 | 57.01 | 4 | 67.1 | 3.4 | 21.6 | 3.6 |
| 1 2 4 | 1.5981 | 57.63 | 4 | 53.3 | 2.1 | 24.4 | 4.5 |
| 1 3 −2 | 1.5964 | 57.70 | 4 | 106.2 | 8.3 | 52.8 | 21.1 |
| 3 1 3 | 1.5897 | 57.97 | 4 | 36.9 | 1.0 | 22.9 | 3.9 |
| 1 1 5 | 1.5878 | 58.04 | 4 | 8.7 | 0.1 | 19.6 | 2.9 |
| 3 0 −5 | 1.5754 | 58.54 | 2 | 75.0 | 2.0 | 17.7 | 1.2 |
| 4 1 −3 | 1.5587 | 59.23 | 4 | 85.4 | 5.0 | 28.6 | 5.9 |
| 1 3 2 | 1.5473 | 59.71 | 4 | 37.4 | 1.0 | 19.9 | 2.8 |
| 2 3 −1 | 1.5442 | 59.84 | 4 | 56.5 | 2.2 | 8.2 | 0.5 |
| 2 3 0 | 1.5435 | 59.87 | 4 | 68.9 | 3.2 | 17.7 | 2.2 |
| 3 2 2 | 1.5304 | 60.44 | 4 | 50.7 | 1.7 | 20.2 | 2.9 |
| 4 0 −4 | 1.5163 | 61.06 | 2 | 83.1 | 2.2 | 49.7 | 8.6 |
| 4 0 2 | 1.5083 | 61.42 | 2 | 140.7 | 6.3 | 64.7 | 14.4 |
| 0 0 6 | 1.5050 | 61.57 | 2 | 73.3 | 1.7 | 38.0 | 4.9 |
| 2 3 −2 | 1.5016 | 61.72 | 4 | 53.8 | 1.8 | 8.3 | 0.5 |
| 2 3 1 | 1.4997 | 61.81 | 4 | 63.9 | 2.6 | 9.6 | 0.6 |
| 0 3 3 | 1.4989 | 61.85 | 4 | 34.4 | 0.7 | 23.3 | 3.7 |
| 1 3 −3 | 1.4950 | 62.03 | 4 | 40.8 | 1.0 | 36.2 | 8.9 |
| 2 0 −6 | 1.4898 | 62.27 | 2 | 13.7 | 0.1 | 47.1 | 7.5 |
| 2 0 5 | 1.4828 | 62.60 | 2 | 9.8 | 0.0 | 33.4 | 3.7 |
| 0 2 5 | 1.4819 | 62.64 | 4 | 36.6 | 0.8 | 36.0 | 8.7 |
| 3 2 −4 | 1.4739 | 63.02 | 4 | 118.7 | 8.5 | 48.0 | 15.3 |
| 1 1 −6 | 1.4713 | 63.14 | 4 | 42.2 | 1.1 | 14.7 | 1.4 |
| 4 1 −4 | 1.4553 | 63.91 | 4 | 105.1 | 6.5 | 39.4 | 10.1 |
| 4 2 −1 | 1.4500 | 64.18 | 4 | 14.7 | 0.1 | 55.7 | 20.0 |
| 4 1 2 | 1.4483 | 64.26 | 4 | 52.0 | 1.6 | 10.2 | 0.7 |
| 2 2 −5 | 1.4478 | 64.29 | 4 | 49.0 | 1.4 | 16.9 | 1.8 |
| 0 1 6 | 1.4454 | 64.41 | 4 | 45.3 | 1.2 | 23.1 | 3.4 |
| 1 3 3 | 1.4354 | 64.91 | 4 | 28.0 | 0.4 | 36.1 | 8.3 |
| 4 2 −2 | 1.4327 | 65.05 | 4 | 69.2 | 2.7 | 21.4 | 2.9 |
| 2 1 −6 | 1.4318 | 65.09 | 4 | 37.9 | 0.8 | 19.0 | 2.3 |
| 2 1 5 | 1.4257 | 65.41 | 4 | 57.8 | 1.9 | 29.8 | 5.6 |
| 2 3 −3 | 1.4254 | 65.42 | 4 | 64.8 | 2.3 | 26.9 | 4.6 |
| 2 3 2 | 1.4227 | 65.56 | 4 | 41.6 | 1.0 | 17.6 | 1.9 |
| 3 1 4 | 1.4135 | 66.04 | 4 | 11.8 | 0.1 | 30.8 | 5.9 |
| 1 0 6 | 1.4133 | 66.06 | 2 | 15.7 | 0.1 | 31.4 | 3.1 |
| 3 2 3 | 1.4040 | 66.55 | 4 | 64.3 | 2.2 | 30.2 | 5.6 |
| 1 2 5 | 1.4027 | 66.62 | 4 | 92.6 | 4.6 | 38.0 | 8.8 |
| 5 0 −1 | 1.3979 | 66.88 | 2 | 27.4 | 0.2 | 19.2 | 1.1 |
| 3 3 −1 | 1.3878 | 67.43 | 4 | 80.7 | 3.4 | 21.1 | 2.7 |
| 4 2 −3 | 1.3825 | 67.72 | 4 | 86.7 | 3.9 | 15.2 | 1.4 |
| 3 3 0 | 1.3789 | 67.92 | 4 | 20.0 | 0.2 | 13.3 | 1.1 |
| 4 2 1 | 1.3785 | 67.95 | 4 | 129.4 | 8.6 | 15.3 | 1.4 |
| 1 3 −4 | 1.3776 | 67.99 | 4 | 82.8 | 3.5 | 27.5 | 4.5 |
| 0 3 4 | 1.3724 | 68.29 | 4 | 52.2 | 1.4 | 28.3 | 4.7 |
| 5 1 −1 | 1.3497 | 69.60 | 4 | 38.3 | 0.7 | 19.6 | 2.2 |
| 3 2 −5 | 1.3463 | 69.80 | 4 | 23.8 | 0.3 | 14.6 | 1.2 |
| 5 1 −2 | 1.3434 | 69.98 | 4 | 29.0 | 0.4 | 15.9 | 1.5 |

### Limits

As a test, six supercells were drawn from the harmonic phonons' own distribution of displacements, with zero-point motion. This is the rms force that the harmonic constants miss in them, as a share of the whole, at the first of 100, 300 and 600 K where it passes 40%. The test's supercell is smaller than the phonons', and has harmonic constants of its own. A large share need not shift an element's mean frequency much.

| T (K) | All atoms of S2 | O | Ti | Mn | Se |
| --- | --- | --- | --- | --- | --- |
| 600 | 33% | 30% | 30% | 44% | 34% |

Texture, absorption, anomalous scattering and diffuse scattering are left out. Each ordering is periodic, so lines that come only from its order would be weaker, broader or absent in a disordered sample. The neutron pattern is the nuclei's alone, with no magnetic lines. For Mn in S2 44% of the rms force isn't harmonic at 600 K, so that element's motion is rough from there. No separate long-range electric term is added to the phonons, so the splitting of longitudinal from transverse optical modes is missing at Γ and rough near it. Fluorescence from Mn would raise the background at this wavelength (copper Kα₁).

## Local structure and the atoms' vibrations of polymorph S2

The phonons here are calculated in the learned interatomic potential that was used for the structure search.

Total scattering and X-ray absorption fine structure see distances between atoms, blurred by vibration. Neighbours tend to move together, so the blur is less than their separate motions would give. For two atoms joined by the unit vector d, the mean square relative displacement is σ² = d·U₁·d + d·U₂·d − 2⟨(d·u₁)(d·u₂)⟩, where U is an atom's own mean square displacement and the last term is summed over all the phonons with their phases.

Polymorph S2's values are those of ordering S2 (P2_1, 18 atoms) alone. It stands for 100% of the weight at 300 K, which is its own and that of any other orderings that weren't calculated and are assigned to it. It is periodic, so disorder among the sites isn't included.

### Polymorph S2

The phonons are the learned potential's, from a supercell of 2286 atoms and a mesh of 12×10×8 wave vectors. Distances are those of its static structure, with no thermal expansion.

#### Near contacts

Each row is a set of contacts that symmetry makes equal, in the first shell of its two elements. Two elements are listed if their shortest distance is within 1.25 times the larger of their nearest-neighbour distances. A shell ends at the widest gap in their distances that begins within 1.35 times the shortest. σ² is in Å². The last column is the share of the two atoms' separate motion at 300 K that their moving together removes.

| Pair | Length (Å) | In the primitive cell | σ² at 20 K | σ² at 100 K | σ² at 200 K | σ² at 300 K | σ² at 450 K | σ² at 600 K | Correlation |
| --- | --- | --- | --- | --- | --- | --- | --- | --- | --- |
| Ti–O | 1.802 | 2 | 0.0021 | 0.0022 | 0.0022 | 0.0024 | 0.0028 | 0.0034 | 79% |
| Ti–O | 1.868 | 2 | 0.0026 | 0.0027 | 0.0029 | 0.0033 | 0.0042 | 0.0052 | 72% |
| Ti–O | 1.911 | 2 | 0.0028 | 0.0028 | 0.0031 | 0.0036 | 0.0046 | 0.0057 | 71% |
| Mn–O | 2.087 | 2 | 0.0037 | 0.0039 | 0.0047 | 0.0059 | 0.0080 | 0.0103 | 70% |
| Mn–O | 2.122 | 2 | 0.0039 | 0.0041 | 0.0052 | 0.0067 | 0.0093 | 0.0120 | 59% |
| Mn–O | 2.159 | 2 | 0.0042 | 0.0045 | 0.0058 | 0.0076 | 0.0105 | 0.0136 | 55% |
| Ti–Se | 2.651 | 2 | 0.0025 | 0.0029 | 0.0041 | 0.0057 | 0.0082 | 0.0107 | 58% |
| Ti–Se | 2.689 | 2 | 0.0024 | 0.0029 | 0.0042 | 0.0058 | 0.0084 | 0.0110 | 54% |
| Ti–Se | 2.806 | 2 | 0.0033 | 0.0045 | 0.0074 | 0.0105 | 0.0154 | 0.0204 | 34% |
| Mn–Se | 2.625 | 2 | 0.0028 | 0.0034 | 0.0051 | 0.0072 | 0.0105 | 0.0138 | 57% |
| Mn–Se | 2.628 | 2 | 0.0028 | 0.0032 | 0.0049 | 0.0068 | 0.0099 | 0.0130 | 66% |
| Mn–Se | 2.640 | 2 | 0.0029 | 0.0035 | 0.0054 | 0.0075 | 0.0110 | 0.0145 | 58% |
| Mn–Se | 2.697 | 2 | 0.0030 | 0.0039 | 0.0062 | 0.0088 | 0.0128 | 0.0169 | 50% |
| Mn–Se | 2.701 | 2 | 0.0034 | 0.0045 | 0.0073 | 0.0105 | 0.0154 | 0.0204 | 59% |
| Mn–Se | 2.724 | 2 | 0.0034 | 0.0046 | 0.0075 | 0.0108 | 0.0159 | 0.0210 | 59% |
| Mn–Se | 2.742 | 2 | 0.0035 | 0.0048 | 0.0078 | 0.0113 | 0.0165 | 0.0219 | 54% |
| Mn–Se | 2.912 | 2 | 0.0047 | 0.0079 | 0.0140 | 0.0205 | 0.0304 | 0.0404 | 23% |
| Mn–Se | 2.918 | 2 | 0.0052 | 0.0098 | 0.0179 | 0.0264 | 0.0393 | 0.0522 | 13% |
| Se–Se | 2.380 | 2 | 0.0016 | 0.0017 | 0.0022 | 0.0029 | 0.0041 | 0.0053 | 84% |
| Se–Se | 2.389 | 2 | 0.0017 | 0.0018 | 0.0024 | 0.0032 | 0.0046 | 0.0060 | 80% |

Where a shell is narrow, a measurement sees its thermal σ² and the static variance of its lengths added together. By kind, and split at any gap of over 0.2 Å, these are:

| Pair | Contacts in the primitive cell | Mean length (Å) | Static variance (Å²) | Thermal σ² at 20 K (Å²) | At 300 K | Range of lengths (Å) | Range of σ² at 300 K |
| --- | --- | --- | --- | --- | --- | --- | --- |
| Ti–O | 6 | 1.860 | 0.0020 | 0.0025 | 0.0031 | 1.802 to 1.911 | 0.0024 to 0.0036 |
| Mn–O | 6 | 2.123 | 0.0009 | 0.0039 | 0.0067 | 2.087 to 2.159 | 0.0059 to 0.0076 |
| Ti–Se | 6 | 2.715 | 0.0044 | 0.0027 | 0.0074 | 2.651 to 2.806 | 0.0057 to 0.0105 |
| Mn–Se | 18 | 2.732 | 0.0111 | 0.0035 | 0.0122 | 2.625 to 2.918 | 0.0068 to 0.0264 |
| Se–Se | 4 | 2.385 | 0.0000 | 0.0016 | 0.0031 | 2.380 to 2.389 | 0.0029 to 0.0032 |

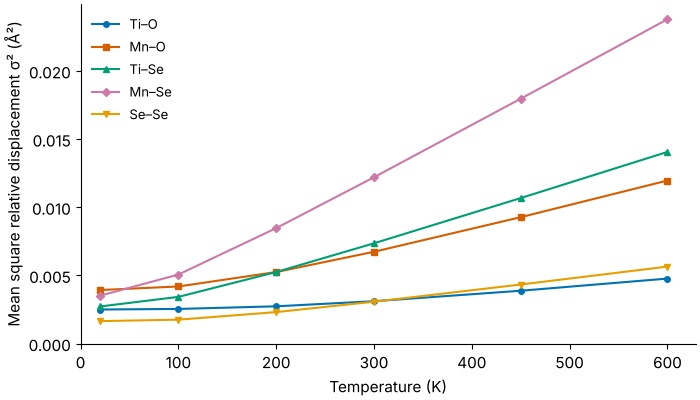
The mean σ² of each kind of near contact in S2. A stiff bond has a small value that rises slowly.

#### Pair distribution

Every pair within 13.5 Å adds a Gaussian of variance σ² at its distance. With ρᵢⱼ(r) the pairs of two elements per Å and per atom, each counted from both of its atoms, ρ the atoms per Å³ and w an element's weight, G(r) = Σ wᵢ·wⱼ·ρᵢⱼ(r)/(⟨w⟩²·r) − 4πr·ρ. Here ρ = 1/18.011. For X-rays w is taken as the atomic number, and for neutrons it is the natural element's scattering length in pymatgen's table. That length is negative for Mn and Ti, whose pairs with the other elements give negative peaks. At 300 K, in 1/Å²:

| r (Å) | X-rays | neutrons |
| --- | --- | --- |
| 1.20 | −0.84 | −0.84 |
| 1.30 | −0.91 | −0.91 |
| 1.40 | −0.98 | −0.98 |
| 1.50 | −1.05 | −1.05 |
| 1.60 | −1.12 | −1.12 |
| 1.70 | −1.15 | −1.39 |
| 1.80 | −0.81 | −3.66 |
| 1.90 | −0.86 | −3.83 |
| 2.00 | −1.12 | −2.81 |
| 2.10 | −1.00 | −3.82 |
| 2.20 | −1.23 | −3.00 |
| 2.30 | −0.73 | 0.23 |
| 2.40 | 0.78 | 4.38 |
| 2.50 | −0.61 | −2.45 |
| 2.60 | 1.55 | −7.40 |
| 2.70 | 2.39 | −8.74 |
| 2.80 | 0.58 | −4.91 |
| 2.90 | −0.60 | −1.44 |
| 3.00 | −0.84 | 1.24 |
| 3.10 | −0.59 | 3.48 |
| 3.20 | −0.19 | 4.76 |
| 3.30 | 0.44 | 6.28 |
| 3.40 | 1.14 | 8.36 |
| 3.50 | 1.51 | 8.62 |
| 3.60 | 1.07 | 6.06 |
| 3.70 | 0.29 | 2.60 |
| 3.80 | −0.05 | 0.18 |
| 3.90 | 0.40 | −0.54 |
| 4.00 | 1.11 | −0.64 |
| 4.10 | 1.10 | −1.78 |
| 4.20 | 0.40 | −3.27 |
| 4.30 | −0.14 | −3.55 |
| 4.40 | −0.63 | −2.41 |
| 4.50 | −1.27 | −2.15 |
| 4.60 | −1.62 | −3.40 |
| 4.70 | −1.64 | −4.65 |
| 4.80 | −1.42 | −4.66 |
| 4.90 | −1.04 | −3.86 |
| 5.00 | −0.63 | −2.51 |
| 5.10 | −0.04 | −0.11 |
| 5.20 | 0.41 | 2.06 |
| 5.30 | 0.37 | 2.56 |
| 5.40 | 0.28 | 2.46 |
| 5.50 | 0.47 | 3.01 |
| 5.60 | 0.68 | 3.13 |
| 5.70 | 0.90 | 2.40 |
| 5.80 | 1.11 | 1.89 |
| 5.90 | 0.87 | 1.06 |
| 6.00 | −0.04 | 0.19 |
| 6.10 | −0.82 | 0.84 |
| 6.20 | −0.70 | 2.80 |
| 6.30 | −0.04 | 3.86 |
| 6.40 | 0.52 | 2.70 |
| 6.50 | 0.80 | 0.12 |
| 6.60 | 0.79 | −1.78 |
| 6.70 | 0.55 | −1.76 |
| 6.80 | 0.09 | −0.51 |
| 6.90 | −0.28 | 0.74 |
| 7.00 | −0.34 | 0.72 |
| 7.10 | −0.36 | −1.06 |
| 7.20 | −0.38 | −2.94 |
| 7.30 | −0.57 | −3.70 |
| 7.40 | −0.87 | −3.64 |
| 7.50 | −0.88 | −3.60 |
| 7.60 | −0.60 | −2.85 |
| 7.70 | −0.17 | −0.44 |
| 7.80 | 0.35 | 1.35 |
| 7.90 | 0.61 | 0.62 |
| 8.00 | 0.33 | −1.16 |

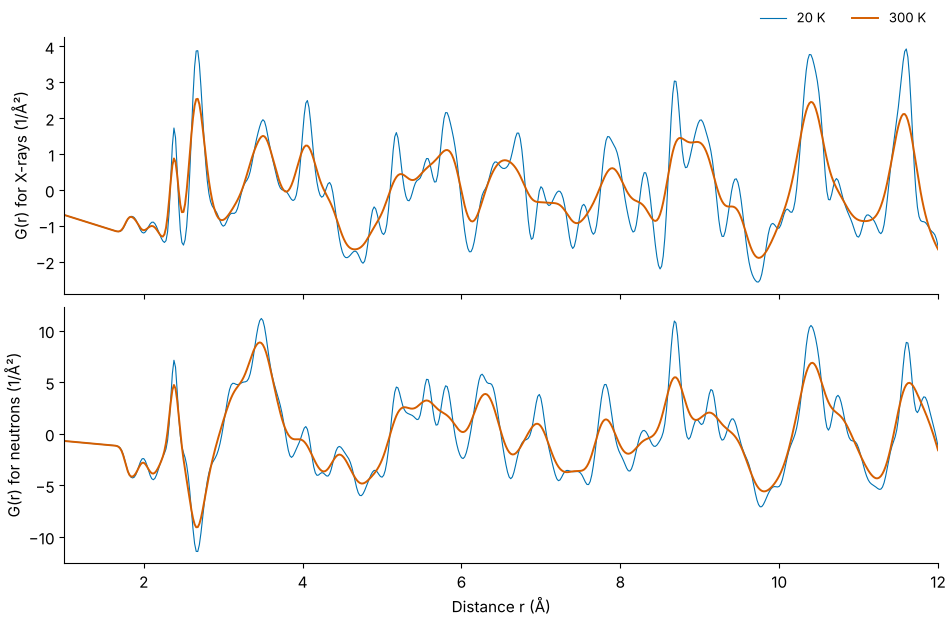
The reduced pair distribution function of S2 at 20 and 300 K, weighted for X-rays and for neutrons. The peaks' widths come from harmonic vibration alone, with no instrument's blur.

#### Kinetic energies and isotopes

An atom's kinetic energy K is half of its share of every mode's energy, and its mean force constant is its mass times its mean square angular frequency. K exceeds the classical 3kT/2 by an amount that, when hot, goes as the force constant over the mass, so among one element's sites the stiffest draws the heavy isotopes most. Modes too soft to count elsewhere are given their classical energy here. For a nominal isotope one unit heavier than the element's mean mass m, whether or not it has one, ln β = (K/kT − 3/2)/(m + 1), to first order in the mass. For the first site below at 300 K that is (51.302/25.852 − 1.5)/(16.00 + 1) = 28.50×10⁻³. Between two phases at equilibrium the difference of their 1000 ln β is the vibrational part of the fractionation, per thousand. In the heaviest elements the nucleus's size matters more.

| Element | Atoms | Nearest neighbour (Å) | K at 20 K (meV) | K at 300 K | K at 600 K | Force constant (N/m) | 1000 ln β at 300 K | At 600 K |
| --- | --- | --- | --- | --- | --- | --- | --- | --- |
| O | 2 | 1.802 | 36.545 | 51.302 | 84.337 | 177 | 28.50 | 7.71 |
| O | 2 | 1.868 | 37.273 | 51.487 | 84.390 | 178 | 28.92 | 7.78 |
| Ti | 2 | 1.802 | 28.010 | 46.779 | 81.807 | 330 | 6.33 | 1.68 |
| Mn | 2 | 2.087 | 14.310 | 40.931 | 78.653 | 96 | 1.49 | 0.38 |
| Mn | 2 | 2.625 | 13.801 | 40.625 | 78.490 | 82 | 1.28 | 0.32 |
| Se | 2 | 2.389 | 14.479 | 40.857 | 78.609 | 132 | 1.01 | 0.25 |
| Se | 2 | 2.380 | 13.391 | 40.665 | 78.513 | 120 | 0.91 | 0.23 |
| Se | 2 | 2.389 | 13.225 | 40.577 | 78.468 | 115 | 0.87 | 0.22 |
| Se | 2 | 2.380 | 13.428 | 40.780 | 78.573 | 128 | 0.97 | 0.25 |

### Limits

As a test, six supercells were drawn from the harmonic phonons' own distribution of displacements, with zero-point motion. This is the rms force that the harmonic constants miss in them, as a share of the whole, at the first of 100, 300 and 600 K where it passes 40%. The test's supercell is smaller than the phonons', and has harmonic constants of its own. A large share need not shift an element's mean frequency much.

| T (K) | All atoms of S2 | O | Ti | Mn | Se |
| --- | --- | --- | --- | --- | --- |
| 600 | 33% | 30% | 30% | 44% | 34% |

The motion is harmonic, so the peaks are symmetric. These values have no error bar of their own. The potential has no spins, so magnetic order, its heat capacity and its coupling to the lattice are left out. For Mn in S2 44% of the rms force isn't harmonic at 600 K, so that element's motion is rough from there. No separate long-range electric term is added to the phonons, so the splitting of longitudinal from transverse optical modes is missing at Γ and rough near it.
